# Simulated properties of Na13Li5Cu4Ag2Cl24, polymorph F3 (part 1 of 3)

The nominal charges in Na13Li5Cu4Ag2Cl24 are Na +1, Li +1, Cu +1, Ag +1 and Cl -1. A structure search gave the polymorphs and their orderings their names. “The learned potential” is the interatomic potential of that search. PET-MAD and PET-OMat are open learned potentials, and are named wherever they're used. These logs supplement a report on the compound, whose other calculations supply the inputs that aren't derived here.

F3-3, one ordering of polymorph F3, as relaxed in r²SCAN+rVV10 with no U, in fractional coordinates:
P1; a 9.428, b 10.158, c 10.181, α 81.6, β 89.9, γ 90.0
Na 0.820 0.588 0.415
Na 0.824 0.338 0.160
Na 0.156 0.052 0.714
Na 0.820 0.836 0.660
Na 0.492 0.765 0.241
Na 0.490 0.497 0.000
Na 0.491 0.251 0.749
Na 0.492 0.005 0.496
Na 0.478 0.396 0.378
Na 0.151 0.422 0.580
Na 0.148 0.165 0.327
Na 0.824 0.716 0.038
Na 0.154 0.681 0.826
Li 0.156 0.322 0.936
Li 0.823 0.096 0.909
Li 0.821 0.455 0.779
Li 0.149 0.780 0.431
Li 0.481 0.614 0.646
Cu 0.816 0.204 0.525
Cu 0.825 0.025 0.350
Cu 0.156 0.553 0.163
Cu 0.493 0.841 0.877
Ag 0.489 0.123 0.115
Ag 0.150 0.925 0.082
Cl 0.633 0.924 0.022
Cl 0.667 0.295 0.946
Cl 0.659 0.658 0.821
Cl 0.692 0.076 0.676
Cl 0.648 0.440 0.590
Cl 0.686 0.830 0.420
Cl 0.634 0.181 0.316
Cl 0.654 0.549 0.204
Cl 0.337 0.613 0.446
Cl 0.315 0.957 0.295
Cl 0.285 0.366 0.171
Cl 0.323 0.714 0.037
Cl 0.299 0.122 0.931
Cl 0.321 0.467 0.793
Cl 0.358 0.846 0.694
Cl 0.320 0.215 0.540
Cl 0.988 0.261 0.771
Cl 0.989 0.628 0.622
Cl 0.016 0.973 0.497
Cl 0.957 0.344 0.402
Cl 0.022 0.706 0.246
Cl 0.946 0.095 0.146
Cl 0.987 0.500 0.985
Cl 0.982 0.889 0.872
Na has 6 Cl at 2.67–2.88 Å; Li has 5 or 6 Cl at 2.44–2.78 Å; Cu has 2 or 4 Cl at 2.20–2.56 Å; Ag has 5 or 6 Cl at 2.59–2.85 Å.
By those neighbours, the Na polyhedra share corners and edges with one another and form a three-dimensional network; the Li polyhedra share corners and edges with one another and form chains; the Cu polyhedra share corners with one another and form isolated groups; the Ag polyhedra share edges with one another and form isolated groups. All the bonds between cations and anions together form a three-dimensional network.

A calculation below may use another cell or other axes, or relax the structure again.

## Charges and bonding of Na13Li5Cu4Ag2Cl24 in polymorph F3

Values are for ordering F3-3 (P1) alone. It stands for 95% of this polymorph's weight at 300 K, which includes any orderings that have no DFT of their own.

Bader's analysis divides space at the surfaces across which the electron density has no gradient, so that each nucleus has a basin. The basins were found in the density of all electrons, rebuilt from the projector-augmented waves, with the weights of Yu and Trinkle in critic2. The smooth valence density was then added up in them, since a grid can't resolve the cusps at the nuclei.

The cell has 48 atoms, and these vectors in Å, which fix the axes x, y and z and all fractional coordinates: a₁ = (9.4283, 0.0042, 0.0225); a₂ = (-0.0097, 10.1579, 0.0029); a₃ = (-0.0070, -1.4824, 10.0730). The density is that of r²SCAN+rVV10 in VASP at 600 eV, on a 3×3×3 mesh of k-points, and is tabulated on a grid of 160×180×180 points.

```
       N       E                     dE             d eps       ncg     rms          rms(c)
DAV:   1    -0.363467671726E+03   -0.36347E+03   -0.10047E+01  8205   0.132E+01    0.597E+00
DAV:   2    -0.363358809400E+03    0.10886E+00   -0.25237E+00  9675   0.110E+01    0.381E+00
DAV:   3    -0.363326145325E+03    0.32664E-01   -0.46581E-01 10110   0.404E+00    0.219E+00
DAV:   4    -0.363318412300E+03    0.77330E-02   -0.85665E-02 10245   0.158E+00    0.776E-01
DAV:   5    -0.363317126202E+03    0.12861E-02   -0.45285E-02  8865   0.106E+00    0.374E-01
DAV:   6    -0.363315893563E+03    0.12326E-02   -0.49541E-03  9210   0.401E-01    0.273E-01
DAV:   7    -0.363314970698E+03    0.92287E-03   -0.28219E-03  8715   0.189E-01    0.100E-01
DAV:   8    -0.363314377595E+03    0.59310E-03   -0.73349E-04  9165   0.174E-01    0.515E-02
DAV:   9    -0.363314328599E+03    0.48996E-04   -0.21064E-04  8190   0.764E-02    0.466E-02
DAV:  10    -0.363314283575E+03    0.45024E-04   -0.74395E-05  6585   0.606E-02    0.272E-02
DAV:  11    -0.363314222485E+03    0.61089E-04   -0.13142E-04  8925   0.603E-02    0.145E-02
DAV:  12    -0.363314233049E+03   -0.10563E-04   -0.54170E-05  6105   0.221E-02
   1 F= -.36331423E+03 E0= -.36331423E+03  d E =-.166923E-77
```

This is critic2's table, with the atoms in order of atomic number. Volumes are in bohr³, each of 0.14818 Å³. The last column has the valence electrons in each basin, and the columns cp, ncp and mult, which label the sites, aren't used. Nor are Pop and Lap, the sums of the whole density and its Laplacian, which the cusps spoil.

```
* Integrated atomic properties
# Integrable properties 1 to 4
# Id   cp   ncp   Name  Z   mult     Volume            Pop             Lap          electrons
  1    1    1      Li   3   --   2.61188772E+01  2.08854579E+00 -5.22522723E-03  2.08843613E+00
  2    2    2      Li   3   --   2.65104892E+01  2.07961498E+00  4.89641920E-03  2.07983601E+00
  3    3    3      Li   3   --   2.62361987E+01  2.08194326E+00  2.77764441E-03  2.08198957E+00
  4    4    4      Li   3   --   2.65785173E+01  2.08569693E+00  8.19733066E-03  2.08600184E+00
  5    5    5      Li   3   --   2.63268863E+01  2.08704262E+00 -5.33308015E-03  2.08700441E+00
  6    6    6      Na   11  --   5.88992070E+01  1.01414179E+01  4.41217827E-03  6.13112284E+00
  7    7    7      Na   11  --   5.90960478E+01  1.02677439E+01  1.37030674E-01  6.12959560E+00
  8    8    8      Na   11  --   6.04114198E+01  1.00703950E+01  1.20277845E-02  6.12726649E+00
  9    9    9      Na   11  --   5.89140113E+01  1.00983568E+01 -1.20034043E-03  6.13013047E+00
  10   10   10     Na   11  --   5.98638370E+01  1.00581747E+01  2.12030356E-03  6.12791486E+00
  11   11   11     Na   11  --   5.91555059E+01  1.00775389E+01  8.92972449E-03  6.12983123E+00
  12   12   12     Na   11  --   6.00801963E+01  1.01092984E+01  1.63977471E-02  6.12816316E+00
  13   13   13     Na   11  --   5.90279704E+01  1.00965403E+01  2.20499730E-02  6.13000631E+00
  14   14   14     Na   11  --   6.02473790E+01  1.00803420E+01  1.04831082E-02  6.12771441E+00
  15   15   15     Na   11  --   6.02601387E+01  1.01240815E+01 -7.37335160E-03  6.12839269E+00
  16   16   16     Na   11  --   5.92232028E+01  1.00931610E+01  1.39052906E-02  6.12878184E+00
  17   17   17     Na   11  --   6.09350449E+01  1.02700362E+01  1.64618784E-02  6.12480683E+00
  18   18   18     Na   11  --   5.90494421E+01  1.00372355E+01  9.35576788E-03  6.12978089E+00
  19   19   19     Cl   17  --   1.97151477E+02  1.76720316E+01 -1.84042890E-01  7.73357489E+00
  20   20   20     Cl   17  --   2.05724076E+02  1.77713392E+01  7.66482664E-02  7.84566270E+00
  21   21   21     Cl   17  --   2.07735281E+02  1.75438595E+01  3.47035691E-02  7.85438222E+00
  22   22   22     Cl   17  --   1.98287072E+02  1.74926190E+01  1.61711161E-02  7.75853299E+00
  23   23   23     Cl   17  --   2.12799176E+02  1.78050920E+01 -2.39653416E-02  7.87719864E+00
  24   24   24     Cl   17  --   2.18622113E+02  1.76093732E+01  8.27876314E-02  7.80939429E+00
  25   25   25     Cl   17  --   1.77655613E+02  1.74065988E+01 -2.33680512E-02  7.72229750E+00
  26   26   26     Cl   17  --   2.21705129E+02  1.77632082E+01 -1.11945871E-01  7.86611967E+00
  27   27   27     Cl   17  --   2.25061935E+02  1.79467740E+01 -1.57247844E-01  7.88935667E+00
  28   28   28     Cl   17  --   1.97099127E+02  1.76216929E+01  3.80563589E-02  7.78924539E+00
  29   29   29     Cl   17  --   2.08109170E+02  1.76147536E+01  5.03472133E-02  7.78297930E+00
  30   30   30     Cl   17  --   1.78853659E+02  1.74193491E+01  2.34249439E-02  7.75510566E+00
  31   31   31     Cl   17  --   1.95828135E+02  1.77185129E+01 -9.02077993E-03  7.76043263E+00
  32   32   32     Cl   17  --   2.10861800E+02  1.78397551E+01  5.92960141E-02  7.88482416E+00
  33   33   33     Cl   17  --   2.15201072E+02  1.77052870E+01 -6.59527979E-02  7.79107197E+00
  34   34   34     Cl   17  --   2.22612660E+02  1.79279437E+01  9.63250627E-03  7.86787124E+00
  35   35   35     Cl   17  --   2.13755644E+02  1.90525614E+01  8.78247073E-02  7.89038000E+00
  36   36   36     Cl   17  --   2.20325768E+02  1.85202369E+01  3.68203394E-01  7.88123321E+00
  37   37   37     Cl   17  --   1.96861114E+02  1.75057322E+01  2.19505592E-01  7.79879675E+00
  38   38   38     Cl   17  --   2.00306625E+02  1.81700975E+01 -2.77139009E-01  7.75517323E+00
  39   39   39     Cl   17  --   1.98779565E+02  1.75568597E+01 -1.12849207E-02  7.75483629E+00
  40   40   40     Cl   17  --   2.05898116E+02  1.77114120E+01 -1.46401185E-01  7.76779519E+00
  41   41   41     Cl   17  --   2.06901845E+02  1.82154749E+01  3.79996041E-02  7.84965247E+00
  42   42   42     Cl   17  --   2.08174567E+02  2.00862211E+01 -4.80544601E-01  7.82750657E+00
  43   43   43     Cu   29  --   9.67991078E+01  2.72337921E+01  6.34856994E-02  1.04099602E+01
  44   44   44     Cu   29  --   9.50402974E+01  2.82322528E+01 -7.42647186E-02  1.03893578E+01
  45   45   45     Cu   29  --   1.00426942E+02  2.79968031E+01  1.48354202E-02  1.03876122E+01
  46   46   46     Cu   29  --   1.00419204E+02  2.82475553E+01  1.57659188E-02  1.03897024E+01
  47   47   47     Ag   47  --   1.35907598E+02  4.58631496E+01  6.26460016E-02  1.84152023E+01
  48   48   48     Ag   47  --   1.30608590E+02  4.49159130E+01  5.39302290E-02  1.83979680E+01
------------------------------------------------------------------------------------------------
  Sum                            6.51044685E+03  7.74113417E+02 -2.13558060E-11  3.56000002E+02
```

critic2 took 18.2 s, reading the grids included, with 16 threads (Intel(R) Xeon(R) Processor).

The basins hold 356.000 of the cell's 356 valence electrons, and fill 964.75 of its 964.75 Å³. An atom's charge is the valence count that the calculation gives it, less the electrons N in its basin. Its radius is that of a sphere of the basin's volume.

| Site | Atoms | Fractional position | Valence | N | Charge (e) | Volume (Å³) | Radius (Å) |
| --- | --- | --- | --- | --- | --- | --- | --- |
| Na1 | 1 | 0.180 0.588 0.585 | 7 | 6.131 | +0.869 | 8.73 | 1.28 |
| Na2 | 1 | 0.176 0.338 0.840 | 7 | 6.130 | +0.870 | 8.76 | 1.28 |
| Na3 | 1 | 0.844 0.052 0.286 | 7 | 6.127 | +0.873 | 8.95 | 1.29 |
| Na4 | 1 | 0.180 0.836 0.340 | 7 | 6.130 | +0.870 | 8.73 | 1.28 |
| Na5 | 1 | 0.508 0.765 0.759 | 7 | 6.128 | +0.872 | 8.87 | 1.28 |
| Na6 | 1 | 0.510 0.497 0.000 | 7 | 6.130 | +0.870 | 8.77 | 1.28 |
| Na7 | 1 | 0.509 0.251 0.251 | 7 | 6.128 | +0.872 | 8.90 | 1.29 |
| Na8 | 1 | 0.508 0.005 0.504 | 7 | 6.130 | +0.870 | 8.75 | 1.28 |
| Na9 | 1 | 0.522 0.396 0.622 | 7 | 6.128 | +0.872 | 8.93 | 1.29 |
| Na10 | 1 | 0.849 0.422 0.420 | 7 | 6.128 | +0.872 | 8.93 | 1.29 |
| Na11 | 1 | 0.852 0.165 0.673 | 7 | 6.129 | +0.871 | 8.78 | 1.28 |
| Na12 | 1 | 0.176 0.716 0.962 | 7 | 6.125 | +0.875 | 9.03 | 1.29 |
| Na13 | 1 | 0.846 0.681 0.174 | 7 | 6.130 | +0.870 | 8.75 | 1.28 |
| Li1 | 1 | 0.844 0.322 0.064 | 3 | 2.088 | +0.912 | 3.87 | 0.97 |
| Li2 | 1 | 0.177 0.096 0.091 | 3 | 2.080 | +0.920 | 3.93 | 0.98 |
| Li3 | 1 | 0.179 0.455 0.221 | 3 | 2.082 | +0.918 | 3.89 | 0.98 |
| Li4 | 1 | 0.851 0.780 0.569 | 3 | 2.086 | +0.914 | 3.94 | 0.98 |
| Li5 | 1 | 0.519 0.614 0.354 | 3 | 2.087 | +0.913 | 3.90 | 0.98 |
| Cu1 | 1 | 0.184 0.204 0.475 | 11 | 10.410 | +0.590 | 14.34 | 1.51 |
| Cu2 | 1 | 0.175 0.025 0.650 | 11 | 10.389 | +0.611 | 14.08 | 1.50 |
| Cu3 | 1 | 0.844 0.553 0.837 | 11 | 10.388 | +0.612 | 14.88 | 1.53 |
| Cu4 | 1 | 0.507 0.841 0.123 | 11 | 10.390 | +0.610 | 14.88 | 1.53 |
| Ag1 | 1 | 0.511 0.123 0.885 | 19 | 18.415 | +0.585 | 20.14 | 1.69 |
| Ag2 | 1 | 0.850 0.925 0.918 | 19 | 18.398 | +0.602 | 19.35 | 1.67 |
| Cl1 | 1 | 0.367 0.924 0.978 | 7 | 7.734 | -0.734 | 29.21 | 1.91 |
| Cl2 | 1 | 0.333 0.295 0.054 | 7 | 7.846 | -0.846 | 30.49 | 1.94 |
| Cl3 | 1 | 0.341 0.658 0.179 | 7 | 7.854 | -0.854 | 30.78 | 1.94 |
| Cl4 | 1 | 0.308 0.076 0.324 | 7 | 7.758 | -0.758 | 29.38 | 1.91 |
| Cl5 | 1 | 0.352 0.440 0.410 | 7 | 7.877 | -0.877 | 31.53 | 1.96 |
| Cl6 | 1 | 0.314 0.830 0.580 | 7 | 7.809 | -0.809 | 32.40 | 1.98 |
| Cl7 | 1 | 0.366 0.181 0.684 | 7 | 7.722 | -0.722 | 26.33 | 1.85 |
| Cl8 | 1 | 0.346 0.549 0.796 | 7 | 7.866 | -0.866 | 32.85 | 1.99 |
| Cl9 | 1 | 0.663 0.613 0.554 | 7 | 7.889 | -0.889 | 33.35 | 2.00 |
| Cl10 | 1 | 0.685 0.957 0.705 | 7 | 7.789 | -0.789 | 29.21 | 1.91 |
| Cl11 | 1 | 0.715 0.366 0.829 | 7 | 7.783 | -0.783 | 30.84 | 1.95 |
| Cl12 | 1 | 0.677 0.714 0.963 | 7 | 7.755 | -0.755 | 26.50 | 1.85 |
| Cl13 | 1 | 0.701 0.122 0.069 | 7 | 7.760 | -0.760 | 29.02 | 1.91 |
| Cl14 | 1 | 0.679 0.467 0.207 | 7 | 7.885 | -0.885 | 31.25 | 1.95 |
| Cl15 | 1 | 0.642 0.846 0.306 | 7 | 7.791 | -0.791 | 31.89 | 1.97 |
| Cl16 | 1 | 0.680 0.215 0.460 | 7 | 7.868 | -0.868 | 32.99 | 1.99 |
| Cl17 | 1 | 0.012 0.261 0.229 | 7 | 7.890 | -0.890 | 31.68 | 1.96 |
| Cl18 | 1 | 0.011 0.628 0.378 | 7 | 7.881 | -0.881 | 32.65 | 1.98 |
| Cl19 | 1 | 0.984 0.973 0.503 | 7 | 7.799 | -0.799 | 29.17 | 1.91 |
| Cl20 | 1 | 0.043 0.344 0.598 | 7 | 7.755 | -0.755 | 29.68 | 1.92 |
| Cl21 | 1 | 0.978 0.706 0.754 | 7 | 7.755 | -0.755 | 29.46 | 1.92 |
| Cl22 | 1 | 0.054 0.095 0.854 | 7 | 7.768 | -0.768 | 30.51 | 1.94 |
| Cl23 | 1 | 0.013 0.500 0.015 | 7 | 7.850 | -0.850 | 30.66 | 1.94 |
| Cl24 | 1 | 0.018 0.889 0.128 | 7 | 7.827 | -0.827 | 30.85 | 1.95 |

For an error bar the charges were found again in r²SCAN with lighter settings: 500 eV, a 2×1×1 mesh, a grid of 144×144×144 points and no rVV10.

```
* Integrated atomic properties
# Integrable properties 1 to 4
# Id   cp   ncp   Name  Z   mult     Volume            Pop             Lap          electrons
  1    1    1      Li   3   --   2.64211115E+01  2.08867181E+00  3.99365428E-03  2.08938573E+00
  2    2    2      Li   3   --   2.67985869E+01  2.08041510E+00 -2.24577716E-02  2.08047897E+00
  3    3    3      Li   3   --   2.65731333E+01  2.08207117E+00 -1.55580261E-02  2.08270898E+00
  4    4    4      Li   3   --   2.67905788E+01  2.08603153E+00  8.07404997E-03  2.08632087E+00
  5    5    5      Li   3   --   2.66092306E+01  2.08718001E+00 -1.02008108E-03  2.08767118E+00
  6    6    6      Na   11  --   5.90141857E+01  1.01074137E+01 -4.75994913E-02  6.13043001E+00
  7    7    7      Na   11  --   5.90903426E+01  1.01019645E+01  1.23950650E-01  6.12843270E+00
  8    8    8      Na   11  --   6.05126908E+01  9.97531140E+00 -7.19131185E-02  6.12628816E+00
  9    9    9      Na   11  --   5.89403267E+01  1.01497738E+01  9.92449982E-02  6.12917330E+00
  10   10   10     Na   11  --   5.99953118E+01  1.03027424E+01  2.80657288E-01  6.12707021E+00
  11   11   11     Na   11  --   5.93735989E+01  1.00122602E+01 -5.28963951E-02  6.12948093E+00
  12   12   12     Na   11  --   6.03515988E+01  1.02983758E+01 -1.62380889E-02  6.12794291E+00
  13   13   13     Na   11  --   5.92146405E+01  1.00412035E+01 -1.54857394E-02  6.12933958E+00
  14   14   14     Na   11  --   6.03568181E+01  1.01080850E+01 -8.44419370E-02  6.12680197E+00
  15   15   15     Na   11  --   6.04839366E+01  1.00336672E+01 -3.00808621E-02  6.12799692E+00
  16   16   16     Na   11  --   5.93891260E+01  1.02205449E+01  4.01760276E-02  6.12804679E+00
  17   17   17     Na   11  --   6.11733675E+01  1.00391949E+01 -5.19160534E-03  6.12420524E+00
  18   18   18     Na   11  --   5.92666352E+01  1.04387346E+01 -1.78885032E-01  6.12955910E+00
  19   19   19     Cl   17  --   1.96931952E+02  1.91914323E+01 -2.68076353E-01  7.73341124E+00
  20   20   20     Cl   17  --   2.05458974E+02  1.75384817E+01  1.56621022E-01  7.84568127E+00
  21   21   21     Cl   17  --   2.07729848E+02  1.80437090E+01 -1.74070142E-01  7.85646531E+00
  22   22   22     Cl   17  --   1.98011963E+02  1.74365254E+01  2.94341828E-01  7.75776667E+00
  23   23   23     Cl   17  --   2.12716728E+02  1.79105453E+01 -1.48658843E-01  7.87832016E+00
  24   24   24     Cl   17  --   2.18534617E+02  1.72406072E+01 -5.42566334E-01  7.80996358E+00
  25   25   25     Cl   17  --   1.77872688E+02  1.74349854E+01  1.11704369E-01  7.72531692E+00
  26   26   26     Cl   17  --   2.21530690E+02  1.77561372E+01  2.33378733E-01  7.86637302E+00
  27   27   27     Cl   17  --   2.24830982E+02  1.75853857E+01  2.35625545E-01  7.89013837E+00
  28   28   28     Cl   17  --   1.96934711E+02  1.73380707E+01  4.97374593E-02  7.78869016E+00
  29   29   29     Cl   17  --   2.07806715E+02  1.73452847E+01  7.39419885E-03  7.78253687E+00
  30   30   30     Cl   17  --   1.78908292E+02  1.73006611E+01 -2.11511115E-01  7.75722634E+00
  31   31   31     Cl   17  --   1.95551255E+02  1.76889040E+01  6.70965671E-02  7.76082813E+00
  32   32   32     Cl   17  --   2.10753167E+02  1.86074360E+01  3.01047219E-01  7.88587735E+00
  33   33   33     Cl   17  --   2.14887355E+02  1.78831071E+01  7.27436320E-02  7.79036358E+00
  34   34   34     Cl   17  --   2.22489171E+02  1.82839010E+01 -1.57323786E-01  7.86841616E+00
  35   35   35     Cl   17  --   2.13718861E+02  1.76686984E+01  3.13616357E-01  7.89146610E+00
  36   36   36     Cl   17  --   2.20121090E+02  1.72523739E+01  2.42893286E-02  7.88198853E+00
  37   37   37     Cl   17  --   1.97027254E+02  1.73828816E+01  1.23744683E-02  7.80063938E+00
  38   38   38     Cl   17  --   2.00197688E+02  1.74655022E+01  1.45473296E-01  7.75500011E+00
  39   39   39     Cl   17  --   1.98588921E+02  1.73261139E+01  4.33938975E-02  7.75410852E+00
  40   40   40     Cl   17  --   2.05756680E+02  1.80420678E+01 -4.00021259E-01  7.76798413E+00
  41   41   41     Cl   17  --   2.06945728E+02  1.95193828E+01 -2.47927127E-01  7.85163110E+00
  42   42   42     Cl   17  --   2.07992107E+02  1.75252347E+01  2.16476383E-01  7.82756779E+00
  43   43   43     Cu   29  --   9.65641155E+01  2.69368836E+01 -4.69588140E-02  1.04085629E+01
  44   44   44     Cu   29  --   9.49697406E+01  2.69668782E+01  4.32004329E-02  1.03871620E+01
  45   45   45     Cu   29  --   1.00216410E+02  2.69547813E+01  1.79515089E-02  1.03857481E+01
  46   46   46     Cu   29  --   1.00384904E+02  3.00172237E+01 -1.07666616E-01  1.03883528E+01
  47   47   47     Ag   47  --   1.36013892E+02  4.45421195E+01  5.24450464E-02  1.84134674E+01
  48   48   48     Ag   47  --   1.30645135E+02  4.48439834E+01 -1.08459422E-01  1.83976128E+01
------------------------------------------------------------------------------------------------
  Sum                            6.51044685E+03  7.69282940E+02 -2.07507345E-11  3.56000000E+02
```

critic2 took 7.3 s, reading the grids included, with 16 threads (Intel(R) Xeon(R) Processor).

Then they were found with those settings in the hybrid HSE06.

```
       N       E                     dE             d eps       ncg     rms          rms(c)
DAV:   1    -0.188218145374E+03   -0.18822E+03   -0.41026E+00  1200   0.123E+01    0.408E+00
DAV:   2    -0.188263485213E+03   -0.45340E-01   -0.66036E-01  1200   0.399E+00    0.374E+00
DAV:   3    -0.188250853600E+03    0.12632E-01   -0.75977E-02  1440   0.162E+00    0.311E+00
DAV:   4    -0.188249538998E+03    0.13146E-02   -0.17398E-02  1200   0.561E-01    0.245E+00
DAV:   5    -0.188248245611E+03    0.12934E-02   -0.18052E-03   720   0.299E-01    0.183E+00
DAV:   6    -0.188247574426E+03    0.67119E-03   -0.98928E-04   600   0.152E-01    0.136E+00
DAV:   7    -0.188247293096E+03    0.28133E-03   -0.58158E-04   600   0.112E-01    0.101E+00
DAV:   8    -0.188247153400E+03    0.13970E-03   -0.37164E-04   600   0.834E-02    0.762E-01
DAV:   9    -0.188247086629E+03    0.66771E-04   -0.21563E-04   600   0.794E-02    0.570E-01
DAV:  10    -0.188247059856E+03    0.26773E-04   -0.18181E-04   600   0.522E-02    0.428E-01
DAV:  11    -0.188247047950E+03    0.11907E-04   -0.95938E-05   600   0.572E-02    0.319E-01
DAV:  12    -0.188247045803E+03    0.21462E-05   -0.80198E-05   600   0.321E-02    0.238E-01
DAV:  13    -0.188247045422E+03    0.38158E-06   -0.38379E-05   600   0.332E-02    0.177E-01
DAV:  14    -0.188247046565E+03   -0.11436E-05   -0.29060E-05   600   0.204E-02
   1 F= -.18824705E+03 E0= -.18824705E+03  d E =-.838278E-62
```

```
* Integrated atomic properties
# Integrable properties 1 to 4
# Id   cp   ncp   Name  Z   mult     Volume            Pop             Lap          electrons
  1    1    1      Li   3   --   2.68050276E+01  2.09403417E+00  4.19872839E-03  2.09450533E+00
  2    2    2      Li   3   --   2.72455013E+01  2.08628510E+00 -2.32750596E-02  2.08614222E+00
  3    3    3      Li   3   --   2.70188836E+01  2.08810380E+00 -1.51028138E-02  2.08840961E+00
  4    4    4      Li   3   --   2.72185843E+01  2.09166655E+00  4.95777991E-03  2.09178691E+00
  5    5    5      Li   3   --   2.70235763E+01  2.09299441E+00  1.26427842E-02  2.09318346E+00
  6    6    6      Na   11  --   5.92780192E+01  1.01104057E+01 -4.03386616E-02  6.13325400E+00
  7    7    7      Na   11  --   5.93750962E+01  1.01047823E+01  1.13958002E-01  6.13123651E+00
  8    8    8      Na   11  --   6.08120710E+01  9.97815470E+00 -6.95762627E-02  6.12906653E+00
  9    9    9      Na   11  --   5.92243145E+01  1.01526167E+01  9.80140553E-02  6.13183054E+00
  10   10   10     Na   11  --   6.02951071E+01  1.03055465E+01  2.70666941E-01  6.13003104E+00
  11   11   11     Na   11  --   5.96831014E+01  1.00151765E+01 -6.63319123E-02  6.13224706E+00
  12   12   12     Na   11  --   6.06493114E+01  1.03011031E+01 -3.41061109E-03  6.13048238E+00
  13   13   13     Na   11  --   5.94861306E+01  1.00441328E+01 -8.94909128E-03  6.13234505E+00
  14   14   14     Na   11  --   6.06447656E+01  1.01109342E+01 -8.15272816E-02  6.12965889E+00
  15   15   15     Na   11  --   6.07789378E+01  1.00366063E+01 -2.96094088E-02  6.13062689E+00
  16   16   16     Na   11  --   5.96718885E+01  1.02233552E+01  5.18035070E-02  6.13100548E+00
  17   17   17     Na   11  --   6.14865993E+01  1.00419385E+01  7.93362783E-04  6.12693024E+00
  18   18   18     Na   11  --   5.95538620E+01  1.04416073E+01 -1.61195311E-01  6.13210923E+00
  19   19   19     Cl   17  --   1.97145853E+02  1.91865153E+01 -2.50049385E-01  7.72915439E+00
  20   20   20     Cl   17  --   2.05227256E+02  1.75349721E+01  1.46647862E-01  7.84183020E+00
  21   21   21     Cl   17  --   2.07558747E+02  1.80383885E+01 -1.76767619E-01  7.85038966E+00
  22   22   22     Cl   17  --   1.98283636E+02  1.74319718E+01  2.90070195E-01  7.75321681E+00
  23   23   23     Cl   17  --   2.12582701E+02  1.79070021E+01 -1.54667137E-01  7.87391758E+00
  24   24   24     Cl   17  --   2.18617841E+02  1.72363604E+01 -5.27165719E-01  7.80635808E+00
  25   25   25     Cl   17  --   1.78024763E+02  1.74292339E+01  1.13168616E-01  7.72034853E+00
  26   26   26     Cl   17  --   2.21333557E+02  1.77524725E+01  2.35099265E-01  7.86369509E+00
  27   27   27     Cl   17  --   2.24729023E+02  1.75810633E+01  2.41956217E-01  7.88579027E+00
  28   28   28     Cl   17  --   1.96870168E+02  1.73350547E+01  3.90612170E-02  7.78683380E+00
  29   29   29     Cl   17  --   2.07980286E+02  1.73408951E+01 -7.33339988E-03  7.77872828E+00
  30   30   30     Cl   17  --   1.79114766E+02  1.72940213E+01 -2.25897045E-01  7.75098651E+00
  31   31   31     Cl   17  --   1.95716590E+02  1.76860060E+01  6.92546371E-02  7.75836545E+00
  32   32   32     Cl   17  --   2.10449220E+02  1.86034367E+01  2.90873636E-01  7.88062646E+00
  33   33   33     Cl   17  --   2.14903396E+02  1.78782106E+01  7.05065607E-02  7.78533786E+00
  34   34   34     Cl   17  --   2.22255323E+02  1.82803410E+01 -1.72030668E-01  7.86557325E+00
  35   35   35     Cl   17  --   2.13558358E+02  1.76647931E+01  3.03687018E-01  7.88657422E+00
  36   36   36     Cl   17  --   2.19737963E+02  1.72485510E+01  1.35645860E-02  7.87700795E+00
  37   37   37     Cl   17  --   1.97067668E+02  1.73771241E+01  2.09996065E-02  7.79525238E+00
  38   38   38     Cl   17  --   2.00524289E+02  1.74607021E+01  1.51164137E-01  7.75050572E+00
  39   39   39     Cl   17  --   1.98809226E+02  1.73215075E+01  3.70141174E-02  7.74993046E+00
  40   40   40     Cl   17  --   2.05877402E+02  1.80380210E+01 -3.92927340E-01  7.76455665E+00
  41   41   41     Cl   17  --   2.06769909E+02  1.95138394E+01 -2.29031347E-01  7.84550764E+00
  42   42   42     Cl   17  --   2.07798954E+02  1.75217699E+01  1.91061163E-01  7.82428266E+00
  43   43   43     Cu   29  --   9.54993073E+01  2.69429542E+01 -5.04600832E-02  1.04145178E+01
  44   44   44     Cu   29  --   9.40561820E+01  2.69799435E+01  4.30415098E-02  1.04002537E+01
  45   45   45     Cu   29  --   9.89858289E+01  2.69678128E+01  1.21874020E-02  1.03985800E+01
  46   46   46     Cu   29  --   9.91752354E+01  3.00299818E+01 -9.50689542E-02  1.04009303E+01
  47   47   47     Ag   47  --   1.35336044E+02  4.45379467E+01  6.08482101E-02  1.84096385E+01
  48   48   48     Ag   47  --   1.30206583E+02  4.48425946E+01 -1.06526005E-01  1.83964587E+01
------------------------------------------------------------------------------------------------
  Sum                            6.51044685E+03  7.69282931E+02 -1.99021910E-11  3.56000000E+02
```

The error bar is the root of the sum of the squares of the two changes in each element's mean. It covers the settings and the choice between these two functionals, and not the choice of how to divide space.

| Element | First run (e) | Lighter settings (e) | HSE06 (e) | ± |
| --- | --- | --- | --- | --- |
| Na | +0.871 | +0.872 | +0.869 | 0.003 |
| Li | +0.915 | +0.915 | +0.909 | 0.006 |
| Cu | +0.606 | +0.608 | +0.596 | 0.011 |
| Ag | +0.593 | +0.594 | +0.597 | 0.003 |
| Cl | -0.813 | -0.814 | -0.809 | 0.004 |

Hirshfeld's rule divides space otherwise. It shares the density at each point among the atoms in proportion to their free, neutral densities, and usually gives smaller charges. Here it was applied to the smooth valence density of the first run.

```
* Integrated atomic properties
# Integrable properties 1 to 4
# Id   cp   ncp   Name  Z   mult     Volume            Pop             Lap          electrons
  1    1    1      Li   3   --   1.00832890E+02  2.88994694E+00  1.84394912E+00  2.87326714E+00
  2    2    2      Li   3   --   1.02007408E+02  2.89557349E+00  1.94004045E+00  2.88141534E+00
  3    3    3      Li   3   --   9.86879309E+01  2.88752928E+00  1.86239900E+00  2.87258902E+00
  4    4    4      Li   3   --   1.04767085E+02  2.88631474E+00  1.86363438E+00  2.87076133E+00
  5    5    5      Li   3   --   1.02524316E+02  2.88056244E+00  1.81222514E+00  2.86400145E+00
  6    6    6      Na   11  --   1.30041041E+02  1.08367505E+01  1.41169603E+00  6.82248892E+00
  7    7    7      Na   11  --   1.25979702E+02  1.09717853E+01  1.46112112E+00  6.82896325E+00
  8    8    8      Na   11  --   1.30653565E+02  1.07668979E+01  1.45131022E+00  6.81980382E+00
  9    9    9      Na   11  --   1.26049844E+02  1.07984096E+01  1.43301298E+00  6.82569154E+00
  10   10   10     Na   11  --   1.30255352E+02  1.07654350E+01  1.50022621E+00  6.83055484E+00
  11   11   11     Na   11  --   1.23863402E+02  1.07766184E+01  1.43368471E+00  6.82473102E+00
  12   12   12     Na   11  --   1.27826861E+02  1.08042251E+01  1.41670646E+00  6.81976317E+00
  13   13   13     Na   11  --   1.28195005E+02  1.08012769E+01  1.47407267E+00  6.82955634E+00
  14   14   14     Na   11  --   1.30825099E+02  1.07757030E+01  1.44625346E+00  6.81849869E+00
  15   15   15     Na   11  --   1.29309371E+02  1.08097876E+01  1.37295887E+00  6.81100440E+00
  16   16   16     Na   11  --   1.27753017E+02  1.08040422E+01  1.50413237E+00  6.83457288E+00
  17   17   17     Na   11  --   1.32604473E+02  1.09671341E+01  1.47849738E+00  6.81729664E+00
  18   18   18     Na   11  --   1.24130507E+02  1.07341020E+01  1.42739852E+00  6.82271577E+00
  19   19   19     Cl   17  --   1.45002724E+02  1.70890492E+01 -9.69695452E-01  7.15316317E+00
  20   20   20     Cl   17  --   1.46823151E+02  1.71053631E+01 -1.34475187E+00  7.18660832E+00
  21   21   21     Cl   17  --   1.45688372E+02  1.68537959E+01 -1.37299951E+00  7.17017453E+00
  22   22   22     Cl   17  --   1.44518547E+02  1.68738292E+01 -1.05517972E+00  7.14203317E+00
  23   23   23     Cl   17  --   1.49204682E+02  1.71168233E+01 -1.41638208E+00  7.19605812E+00
  24   24   24     Cl   17  --   1.52041635E+02  1.69762138E+01 -1.17497559E+00  7.17877095E+00
  25   25   25     Cl   17  --   1.34791833E+02  1.68288480E+01 -9.50537929E-01  7.14669657E+00
  26   26   26     Cl   17  --   1.53784407E+02  1.70946327E+01 -1.32314212E+00  7.20219670E+00
  27   27   27     Cl   17  --   1.54968920E+02  1.72559602E+01 -1.43465459E+00  7.20660131E+00
  28   28   28     Cl   17  --   1.43839043E+02  1.70168465E+01 -1.14894069E+00  7.18983694E+00
  29   29   29     Cl   17  --   1.47385697E+02  1.69841707E+01 -1.11402104E+00  7.15482616E+00
  30   30   30     Cl   17  --   1.34451239E+02  1.68268278E+01 -1.00277430E+00  7.16421535E+00
  31   31   31     Cl   17  --   1.43821353E+02  1.71339762E+01 -1.09849047E+00  7.18196320E+00
  32   32   32     Cl   17  --   1.47777572E+02  1.71233015E+01 -1.46232266E+00  7.17671814E+00
  33   33   33     Cl   17  --   1.49330042E+02  1.70552041E+01 -1.16432467E+00  7.14364696E+00
  34   34   34     Cl   17  --   1.54097239E+02  1.72577519E+01 -1.33578523E+00  7.20230252E+00
  35   35   35     Cl   17  --   1.49668037E+02  1.83482365E+01 -1.48507647E+00  7.19492199E+00
  36   36   36     Cl   17  --   1.51699128E+02  1.78198680E+01 -1.43983967E+00  7.18701416E+00
  37   37   37     Cl   17  --   1.43126914E+02  1.68711084E+01 -1.15242448E+00  7.16805155E+00
  38   38   38     Cl   17  --   1.45530445E+02  1.75598202E+01 -1.02408351E+00  7.14636808E+00
  39   39   39     Cl   17  --   1.44776804E+02  1.69522654E+01 -1.02566019E+00  7.15387612E+00
  40   40   40     Cl   17  --   1.47077529E+02  1.71054825E+01 -1.10982685E+00  7.16517897E+00
  41   41   41     Cl   17  --   1.45274543E+02  1.75278562E+01 -1.36033646E+00  7.16773721E+00
  42   42   42     Cl   17  --   1.48202757E+02  1.94427523E+01 -1.27676734E+00  7.18952783E+00
  43   43   43     Cu   29  --   1.21130928E+02  2.76252261E+01  1.18667670E-01  1.08080207E+01
  44   44   44     Cu   29  --   1.20884437E+02  2.86648998E+01  2.15297833E-01  1.08287052E+01
  45   45   45     Cu   29  --   1.25727121E+02  2.84199791E+01  1.14919576E-01  1.08184469E+01
  46   46   46     Cu   29  --   1.26281003E+02  2.86749922E+01  1.34336299E-01  1.08245804E+01
  47   47   47     Ag   47  --   1.60150941E+02  4.61915858E+01  2.31689272E-01  1.87404484E+01
  48   48   48     Ag   47  --   1.57082942E+02  4.52646563E+01  2.94763139E-01  1.87436369E+01
------------------------------------------------------------------------------------------------
  Sum                            6.51044685E+03  7.74113417E+02  5.37682676E-11  3.56000002E+02
```

critic2 took 38.0 s, reading the grids included, with 16 threads (Intel(R) Xeon(R) Processor).

| Element | Valence | Mean N | Hirshfeld charge (e) | Bader charge (e) |
| --- | --- | --- | --- | --- |
| Na | 7 | 6.824 | +0.176 | +0.871 |
| Li | 3 | 2.872 | +0.128 | +0.915 |
| Cu | 11 | 10.820 | +0.180 | +0.606 |
| Ag | 19 | 18.742 | +0.258 | +0.593 |
| Cl | 7 | 7.174 | -0.174 | -0.813 |

The nominal charges are oxidation states that were assumed with the composition, and not calculated, so they need not be this structure's. Against them the mean Bader charges are Na +0.87 for +1 (87%), Li +0.92 for +1 (92%), Cu +0.61 for +1 (61%), Ag +0.59 for +1 (59%) and Cl -0.81 for -1 (81%).

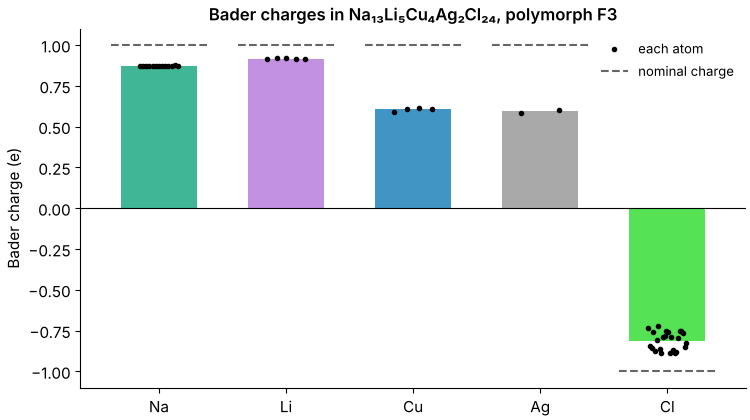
The Bader charge of each atom (dots) and each element's mean (bars), with the assumed nominal charges (dashed).

Neighbours are pairs with no third atom in the sphere that they span, and within 1.2 times either atom's nearest distance, with each distance scaled by the two covalent radii. A contact with under a fifth of the density of the densest one between the same elements is left out, as is one whose line dips twice. Along each pair's straight line the density of all electrons was interpolated, and its least value found. That lies close to the bond critical point of an unbent bond. It is low where closed shells touch, and higher where electrons are shared. Its place divides the distance into two radii.

| Pair | Distance (Å) | In the cell | Least density (e/Å³) | First radius (Å) | Second radius (Å) |
| --- | --- | --- | --- | --- | --- |
| Cu1–Cl4 | 2.200 | 1 | 0.560 | 1.01 | 1.19 |
| Cu1–Cl20 | 2.202 | 1 | 0.557 | 1.01 | 1.19 |
| Cu4–Cl1 | 2.236 | 1 | 0.518 | 1.03 | 1.21 |
| Cu4–Cl15 | 2.250 | 1 | 0.500 | 1.04 | 1.22 |
| Cu3–Cl21 | 2.254 | 1 | 0.497 | 1.04 | 1.22 |
| Cu3–Cl11 | 2.257 | 1 | 0.494 | 1.04 | 1.22 |
| Cu2–Cl19 | 2.353 | 1 | 0.401 | 1.06 | 1.29 |
| Cu2–Cl7 | 2.387 | 1 | 0.373 | 1.07 | 1.31 |
| Cu2–Cl22 | 2.390 | 1 | 0.373 | 1.08 | 1.31 |
| Cu2–Cl6 | 2.395 | 1 | 0.369 | 1.08 | 1.32 |
| Cu3–Cl12 | 2.481 | 1 | 0.309 | 1.14 | 1.34 |
| Cu4–Cl12 | 2.511 | 1 | 0.291 | 1.16 | 1.36 |
| Cu3–Cl23 | 2.529 | 1 | 0.281 | 1.16 | 1.37 |
| Cu4–Cl3 | 2.558 | 1 | 0.265 | 1.18 | 1.38 |
| Cu1–Cl7 | 2.777 | 1 | 0.179 | 1.28 | 1.50 |
| Ag1–Cl7 | 2.591 | 1 | 0.323 | 1.27 | 1.32 |
| Ag1–Cl13 | 2.602 | 1 | 0.315 | 1.27 | 1.33 |
| Ag1–Cl1 | 2.716 | 1 | 0.249 | 1.33 | 1.39 |
| Ag2–Cl13 | 2.720 | 1 | 0.247 | 1.33 | 1.39 |
| Ag2–Cl10 | 2.727 | 1 | 0.244 | 1.34 | 1.39 |
| Ag2–Cl22 | 2.727 | 1 | 0.244 | 1.34 | 1.39 |
| Ag2–Cl24 | 2.730 | 1 | 0.243 | 1.34 | 1.39 |
| Ag2–Cl12 | 2.784 | 1 | 0.217 | 1.36 | 1.42 |
| Ag1–Cl10 | 2.821 | 1 | 0.203 | 1.38 | 1.44 |
| Ag1–Cl2 | 2.823 | 1 | 0.202 | 1.38 | 1.44 |
| Ag2–Cl21 | 2.853 | 1 | 0.190 | 1.40 | 1.46 |
| Cu1–Cu2 | 2.731 | 1 | 0.176 | 1.37 | 1.37 |
| Na10–Cl18 | 2.671 | 1 | 0.110 | 1.10 | 1.58 |
| Na5–Cl10 | 2.683 | 1 | 0.107 | 1.10 | 1.58 |
| Na3–Cl24 | 2.696 | 1 | 0.104 | 1.11 | 1.59 |
| Na7–Cl2 | 2.697 | 1 | 0.103 | 1.11 | 1.59 |
| Na11–Cl10 | 2.697 | 1 | 0.103 | 1.11 | 1.59 |
| Na1–Cl5 | 2.699 | 1 | 0.104 | 1.11 | 1.59 |
| Na6–Cl14 | 2.700 | 1 | 0.103 | 1.11 | 1.59 |
| Na12–Cl24 | 2.700 | 1 | 0.103 | 1.11 | 1.59 |
| Na8–Cl15 | 2.701 | 1 | 0.103 | 1.11 | 1.59 |
| Na11–Cl19 | 2.708 | 1 | 0.100 | 1.11 | 1.60 |
| Na6–Cl8 | 2.710 | 1 | 0.101 | 1.11 | 1.60 |
| Na1–Cl18 | 2.714 | 1 | 0.100 | 1.11 | 1.60 |
| Na13–Cl18 | 2.716 | 1 | 0.100 | 1.11 | 1.60 |
| Na10–Cl16 | 2.717 | 1 | 0.100 | 1.11 | 1.60 |
| Na8–Cl7 | 2.718 | 1 | 0.098 | 1.11 | 1.60 |
| Na2–Cl23 | 2.719 | 1 | 0.099 | 1.11 | 1.60 |
| Na3–Cl16 | 2.720 | 1 | 0.099 | 1.12 | 1.60 |
| Na4–Cl3 | 2.721 | 1 | 0.098 | 1.12 | 1.61 |
| Na2–Cl2 | 2.722 | 1 | 0.098 | 1.12 | 1.61 |
| Na11–Cl11 | 2.724 | 1 | 0.097 | 1.12 | 1.61 |
| Na4–Cl18 | 2.725 | 1 | 0.097 | 1.12 | 1.61 |
| Na1–Cl21 | 2.726 | 1 | 0.097 | 1.12 | 1.61 |
| Na9–Cl16 | 2.726 | 1 | 0.097 | 1.12 | 1.61 |
| Na12–Cl8 | 2.727 | 1 | 0.097 | 1.12 | 1.61 |
| Na5–Cl6 | 2.730 | 1 | 0.096 | 1.12 | 1.61 |
| Na4–Cl19 | 2.731 | 1 | 0.095 | 1.12 | 1.61 |
| Na5–Cl12 | 2.731 | 1 | 0.095 | 1.12 | 1.61 |
| Na1–Cl8 | 2.735 | 1 | 0.095 | 1.12 | 1.61 |
| Na13–Cl12 | 2.738 | 1 | 0.094 | 1.12 | 1.62 |
| Na5–Cl8 | 2.740 | 1 | 0.094 | 1.12 | 1.62 |
| Na13–Cl14 | 2.742 | 1 | 0.093 | 1.12 | 1.62 |
| Na9–Cl8 | 2.743 | 1 | 0.093 | 1.12 | 1.62 |
| Na2–Cl22 | 2.744 | 1 | 0.093 | 1.13 | 1.62 |
| Na4–Cl4 | 2.744 | 1 | 0.093 | 1.13 | 1.62 |
| Na7–Cl16 | 2.745 | 1 | 0.093 | 1.13 | 1.62 |
| Na9–Cl9 | 2.745 | 1 | 0.093 | 1.13 | 1.62 |
| Na11–Cl20 | 2.745 | 1 | 0.092 | 1.13 | 1.62 |
| Na2–Cl7 | 2.746 | 1 | 0.091 | 1.13 | 1.62 |
| Na8–Cl10 | 2.746 | 1 | 0.092 | 1.13 | 1.62 |
| Na8–Cl6 | 2.748 | 1 | 0.093 | 1.13 | 1.62 |
| Na7–Cl5 | 2.754 | 1 | 0.091 | 1.13 | 1.62 |
| Na6–Cl2 | 2.755 | 1 | 0.091 | 1.13 | 1.63 |
| Na4–Cl6 | 2.757 | 1 | 0.091 | 1.13 | 1.63 |
| Na8–Cl16 | 2.757 | 1 | 0.090 | 1.13 | 1.63 |
| Na13–Cl24 | 2.760 | 1 | 0.090 | 1.13 | 1.63 |
| Na13–Cl23 | 2.761 | 1 | 0.089 | 1.13 | 1.63 |
| Na2–Cl8 | 2.762 | 1 | 0.089 | 1.13 | 1.63 |
| Na4–Cl24 | 2.765 | 1 | 0.088 | 1.13 | 1.63 |
| Na7–Cl4 | 2.765 | 1 | 0.088 | 1.13 | 1.63 |
| Na2–Cl20 | 2.767 | 1 | 0.088 | 1.13 | 1.63 |
| Na12–Cl1 | 2.767 | 1 | 0.088 | 1.13 | 1.63 |
| Na13–Cl15 | 2.767 | 1 | 0.088 | 1.13 | 1.63 |
| Na1–Cl6 | 2.768 | 1 | 0.088 | 1.13 | 1.63 |
| Na6–Cl3 | 2.769 | 1 | 0.088 | 1.14 | 1.63 |
| Na9–Cl5 | 2.769 | 1 | 0.088 | 1.14 | 1.63 |
| Na3–Cl13 | 2.772 | 1 | 0.086 | 1.14 | 1.64 |
| Na3–Cl17 | 2.774 | 1 | 0.087 | 1.14 | 1.64 |
| Na10–Cl20 | 2.778 | 1 | 0.085 | 1.14 | 1.64 |
| Na7–Cl13 | 2.779 | 1 | 0.086 | 1.14 | 1.64 |
| Na6–Cl12 | 2.780 | 1 | 0.085 | 1.14 | 1.64 |
| Na9–Cl7 | 2.781 | 1 | 0.083 | 1.14 | 1.64 |
| Na10–Cl14 | 2.781 | 1 | 0.085 | 1.14 | 1.64 |
| Na3–Cl19 | 2.790 | 1 | 0.083 | 1.14 | 1.65 |
| Na12–Cl23 | 2.790 | 1 | 0.083 | 1.14 | 1.65 |
| Na8–Cl4 | 2.794 | 1 | 0.083 | 1.15 | 1.65 |
| Na6–Cl11 | 2.798 | 1 | 0.082 | 1.15 | 1.65 |
| Na7–Cl14 | 2.805 | 1 | 0.080 | 1.15 | 1.65 |
| Na1–Cl20 | 2.808 | 1 | 0.079 | 1.15 | 1.66 |
| Na11–Cl16 | 2.810 | 1 | 0.080 | 1.15 | 1.66 |
| Na12–Cl21 | 2.812 | 1 | 0.079 | 1.15 | 1.66 |
| Na5–Cl9 | 2.813 | 1 | 0.080 | 1.15 | 1.66 |
| Na10–Cl9 | 2.813 | 1 | 0.081 | 1.15 | 1.66 |
| Na10–Cl17 | 2.814 | 1 | 0.079 | 1.15 | 1.66 |
| Na11–Cl22 | 2.816 | 1 | 0.080 | 1.15 | 1.66 |
| Na12–Cl3 | 2.837 | 1 | 0.074 | 1.16 | 1.67 |
| Na9–Cl11 | 2.843 | 1 | 0.074 | 1.17 | 1.68 |
| Na3–Cl15 | 2.860 | 1 | 0.071 | 1.17 | 1.69 |
| Na5–Cl1 | 2.885 | 1 | 0.067 | 1.18 | 1.70 |
| Li4–Cl21 | 2.441 | 1 | 0.102 | 0.81 | 1.64 |
| Li1–Cl13 | 2.443 | 1 | 0.105 | 0.81 | 1.64 |
| Li4–Cl9 | 2.445 | 1 | 0.103 | 0.81 | 1.64 |
| Li5–Cl9 | 2.449 | 1 | 0.104 | 0.81 | 1.64 |
| Li1–Cl17 | 2.450 | 1 | 0.104 | 0.81 | 1.64 |
| Li1–Cl14 | 2.465 | 1 | 0.095 | 0.84 | 1.63 |
| Li5–Cl14 | 2.475 | 1 | 0.093 | 0.84 | 1.63 |
| Li5–Cl5 | 2.495 | 1 | 0.093 | 0.82 | 1.67 |
| Li4–Cl19 | 2.499 | 1 | 0.091 | 0.82 | 1.67 |
| Li1–Cl23 | 2.517 | 1 | 0.086 | 0.83 | 1.69 |
| Li3–Cl17 | 2.530 | 1 | 0.084 | 0.83 | 1.70 |
| Li5–Cl3 | 2.539 | 1 | 0.082 | 0.84 | 1.70 |
| Li3–Cl5 | 2.549 | 1 | 0.080 | 0.84 | 1.71 |
| Li2–Cl17 | 2.554 | 1 | 0.079 | 0.84 | 1.71 |
| Li2–Cl2 | 2.575 | 1 | 0.074 | 0.85 | 1.73 |
| Li3–Cl2 | 2.613 | 1 | 0.068 | 0.86 | 1.75 |
| Li4–Cl10 | 2.627 | 1 | 0.066 | 0.87 | 1.76 |
| Li2–Cl1 | 2.640 | 1 | 0.063 | 0.87 | 1.77 |
| Li3–Cl3 | 2.649 | 1 | 0.062 | 0.87 | 1.77 |
| Li2–Cl24 | 2.650 | 1 | 0.062 | 0.87 | 1.78 |
| Li2–Cl22 | 2.672 | 1 | 0.059 | 0.88 | 1.79 |
| Li3–Cl18 | 2.705 | 1 | 0.055 | 0.89 | 1.81 |
| Li2–Cl4 | 2.712 | 1 | 0.053 | 0.89 | 1.82 |
| Li3–Cl23 | 2.712 | 1 | 0.053 | 0.89 | 1.82 |
| Li5–Cl15 | 2.733 | 1 | 0.051 | 0.90 | 1.83 |
| Li4–Cl18 | 2.749 | 1 | 0.050 | 0.91 | 1.84 |
| Li1–Cl11 | 2.779 | 1 | 0.046 | 0.92 | 1.86 |
| Na11–Cu2 | 3.358 | 1 | 0.042 | 1.31 | 2.05 |
| Na4–Cu2 | 3.441 | 1 | 0.042 | 1.34 | 2.10 |
| Na8–Cu2 | 3.464 | 1 | 0.042 | 1.32 | 2.15 |
| Na2–Cu2 | 3.475 | 1 | 0.042 | 1.32 | 2.15 |
| Na13–Cu3 | 3.489 | 1 | 0.037 | 1.36 | 2.13 |
| Na6–Cu4 | 3.542 | 1 | 0.035 | 1.38 | 2.16 |
| Na5–Ag1 | 3.679 | 1 | 0.029 | 1.43 | 2.24 |
| Na11–Ag2 | 3.734 | 1 | 0.032 | 1.42 | 2.32 |
| Na7–Ag1 | 3.767 | 1 | 0.034 | 1.39 | 2.37 |
| Na3–Ag2 | 3.782 | 1 | 0.034 | 1.40 | 2.38 |
| Na12–Ag2 | 3.803 | 1 | 0.031 | 1.45 | 2.36 |
| Na6–Ag1 | 3.807 | 1 | 0.024 | 1.48 | 2.32 |
| Na13–Ag2 | 3.853 | 1 | 0.033 | 1.43 | 2.43 |
| Na10–Na9 | 3.732 | 1 | 0.030 | 1.49 | 2.24 |
| Na12–Na5 | 3.819 | 1 | 0.029 | 2.33 | 1.49 |

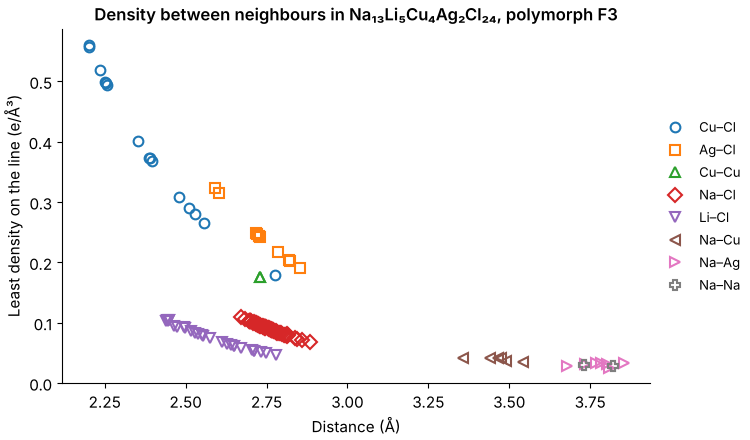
The least electron density on the straight line between each pair of neighbours, against their distance.

This is the density in e/Å³ along the densest contact of each pair of elements, against the share of the way from the first atom to the second.

| Share | Cu–Cl, 2.20 Å | Ag–Cl, 2.59 Å | Cu–Cu, 2.73 Å | Na–Cl, 2.67 Å | Li–Cl, 2.44 Å | Na–Cu, 3.46 Å | Na–Ag, 3.77 Å | Na–Na, 3.73 Å |
| --- | --- | --- | --- | --- | --- | --- | --- | --- |
| 0.15 | 31.2 | 17.7 | 16.9 | 7.63 | 1.96 | 3.01 | 2.1 | 2.19 |
| 0.20 | 13.2 | 10.3 | 5.51 | 2.68 | 0.627 | 0.775 | 0.489 | 0.515 |
| 0.25 | 5.13 | 4.77 | 1.95 | 0.944 | 0.229 | 0.217 | 0.13 | 0.137 |
| 0.30 | 2.11 | 2.1 | 0.826 | 0.355 | 0.118 | 0.0771 | 0.0496 | 0.0503 |
| 0.35 | 1.03 | 0.978 | 0.424 | 0.161 | 0.107 | 0.0455 | 0.0349 | 0.0328 |
| 0.40 | 0.654 | 0.519 | 0.259 | 0.111 | 0.136 | 0.0429 | 0.0348 | 0.0304 |
| 0.45 | 0.561 | 0.351 | 0.194 | 0.125 | 0.193 | 0.0488 | 0.0391 | 0.0308 |
| 0.50 | 0.608 | 0.326 | 0.176 | 0.181 | 0.285 | 0.0593 | 0.0462 | 0.0311 |
| 0.55 | 0.756 | 0.392 | 0.194 | 0.283 | 0.43 | 0.0744 | 0.0583 | 0.0306 |
| 0.60 | 0.99 | 0.547 | 0.257 | 0.452 | 0.652 | 0.1 | 0.0833 | 0.03 |
| 0.65 | 1.31 | 0.81 | 0.419 | 0.721 | 0.972 | 0.149 | 0.144 | 0.0324 |
| 0.70 | 1.68 | 1.19 | 0.818 | 1.11 | 1.4 | 0.259 | 0.303 | 0.0499 |
| 0.75 | 2.05 | 1.66 | 1.93 | 1.61 | 1.85 | 0.587 | 0.794 | 0.136 |
| 0.80 | 2.94 | 2.14 | 5.5 | 2.09 | 2.38 | 1.75 | 2.44 | 0.516 |
| 0.85 | 9.67 | 4.51 | 16.9 | 4 | 5.88 | 6.86 | 7.84 | 2.19 |

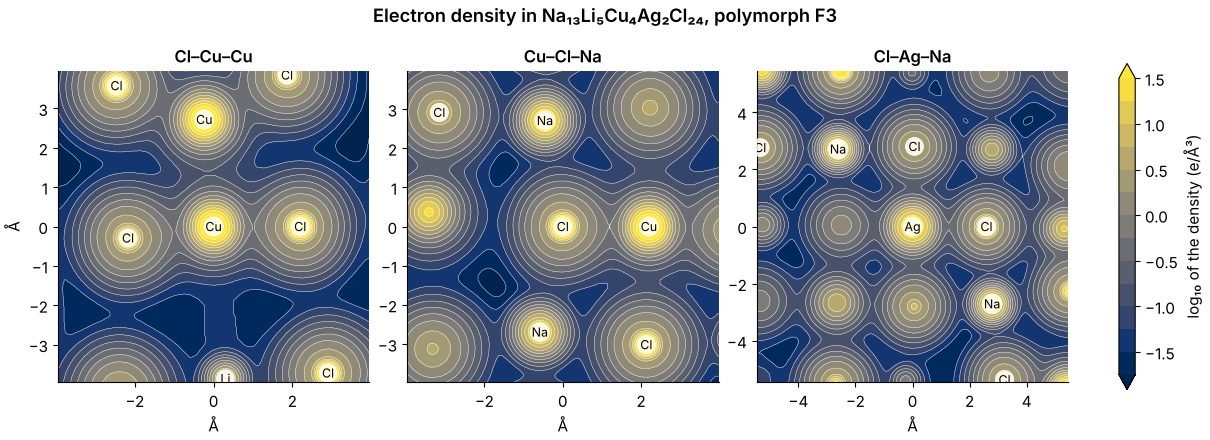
The density of all electrons in planes through Cl–Cu–Cu, Cu–Cl–Na and Cl–Ag–Na, with contours a quarter of a decade apart. Atoms within 0.35 Å of a plane are labelled.

The electron localisation function, ELF, is near 1 where electrons pair, 0.5 in a uniform gas, and near 0 between closed shells. It was found from the smooth valence orbitals on a grid of 56×64×64 points, so it is only qualitative near a nucleus, and means nothing inside the cores. These are its values along the same lines.

| Share | Cu–Cl | Ag–Cl | Cu–Cu | Na–Cl | Li–Cl | Na–Cu | Na–Ag | Na–Na |
| --- | --- | --- | --- | --- | --- | --- | --- | --- |
| 0.25 | 0.08 | 0.59 | 0.22 | 0.34 | 0.15 | 0.14 | 0.07 | 0.08 |
| 0.30 | 0.13 | 0.47 | 0.23 | 0.18 | 0.01 | 0.02 | 0.01 | 0.01 |
| 0.35 | 0.14 | 0.30 | 0.20 | 0.04 | 0.03 | 0.01 | 0.01 | 0.01 |
| 0.40 | 0.13 | 0.16 | 0.19 | 0.02 | 0.26 | 0.02 | 0.02 | 0.02 |
| 0.45 | 0.22 | 0.11 | 0.17 | 0.12 | 0.63 | 0.04 | 0.03 | 0.02 |
| 0.50 | 0.47 | 0.17 | 0.15 | 0.47 | 0.80 | 0.05 | 0.04 | 0.02 |
| 0.55 | 0.72 | 0.41 | 0.16 | 0.75 | 0.85 | 0.07 | 0.05 | 0.02 |
| 0.60 | 0.83 | 0.70 | 0.17 | 0.83 | 0.88 | 0.09 | 0.07 | 0.02 |
| 0.65 | 0.86 | 0.83 | 0.19 | 0.87 | 0.89 | 0.11 | 0.11 | 0.01 |
| 0.70 | 0.85 | 0.87 | 0.22 | 0.88 | 0.89 | 0.12 | 0.18 | 0.01 |
| 0.75 | 0.80 | 0.85 | 0.21 | 0.87 | 0.86 | 0.17 | 0.33 | 0.08 |

| Pair | Mean ELF where the density is least |
| --- | --- |
| Cu–Cl | 0.18 |
| Ag–Cl | 0.11 |
| Cu–Cu | 0.15 |
| Na–Cl | 0.02 |
| Li–Cl | 0.01 |
| Na–Cu | 0.02 |
| Na–Ag | 0.01 |
| Na–Na | 0.02 |

Its maxima above 0.6 that lie over 0.45 Å from every nucleus mark bonding pairs, lone pairs, or the closed outer shell of an anion or a cation. One this close to a heavy atom can lie inside its core. In a void with almost no density the function is unreliable. Those over 0.5 Å beyond the nearest atom's covalent radius aren't listed. This is the highest beside each site.

| Nearest site | ELF | Fractional position | Distance (Å) | Next nearest | Its distance (Å) |
| --- | --- | --- | --- | --- | --- |
| Cl1 | 0.90 | 0.304 0.969 0.016 | 0.81 | Li2 | 1.84 |
| Cl4 | 0.90 | 0.286 0.000 0.312 | 0.79 | Na4 | 1.99 |
| Cl13 | 0.90 | 0.750 0.188 0.062 | 0.82 | Li1 | 1.62 |
| Cl21 | 0.90 | 0.946 0.734 0.688 | 0.83 | Li4 | 1.62 |
| Cl20 | 0.90 | 0.071 0.359 0.672 | 0.79 | Na2 | 2.01 |
| Cl11 | 0.89 | 0.750 0.297 0.797 | 0.80 | Na11 | 1.95 |
| Cl15 | 0.89 | 0.607 0.875 0.375 | 0.79 | Na8 | 1.96 |
| Cl7 | 0.89 | 0.321 0.234 0.734 | 0.81 | Na2 | 1.95 |
| Cl19 | 0.89 | 0.946 0.906 0.516 | 0.79 | Li4 | 1.72 |
| Cl22 | 0.89 | 0.089 0.094 0.922 | 0.77 | Li2 | 1.91 |
| Cl12 | 0.89 | 0.643 0.719 0.891 | 0.81 | Na5 | 1.96 |
| Cl6 | 0.89 | 0.268 0.766 0.578 | 0.78 | Na1 | 2.00 |
| Cl9 | 0.89 | 0.607 0.625 0.500 | 0.78 | Li5 | 1.69 |
| Cl10 | 0.89 | 0.732 0.016 0.688 | 0.79 | Na11 | 1.92 |
| Cl17 | 0.89 | 0.071 0.312 0.250 | 0.78 | Li3 | 1.82 |
| Cl23 | 0.89 | 0.964 0.438 0.031 | 0.82 | Li1 | 1.70 |
| Cl5 | 0.89 | 0.286 0.438 0.359 | 0.81 | Li3 | 1.76 |
| Cl3 | 0.89 | 0.393 0.641 0.234 | 0.79 | Li5 | 1.75 |
| Cl2 | 0.89 | 0.304 0.312 0.984 | 0.80 | Na2 | 1.95 |
| Cl24 | 0.89 | 0.071 0.953 0.125 | 0.83 | Li2 | 1.83 |
| Cl18 | 0.88 | 0.054 0.688 0.359 | 0.78 | Na4 | 1.96 |
| Cl14 | 0.88 | 0.714 0.438 0.266 | 0.77 | Na10 | 2.04 |
| Cl16 | 0.88 | 0.625 0.156 0.469 | 0.80 | Na8 | 1.96 |
| Cl8 | 0.88 | 0.304 0.484 0.812 | 0.81 | Na2 | 1.96 |
| Ag2 | 0.63 | 0.821 0.938 0.875 | 0.55 | Cl10 | 2.19 |
| Ag1 | 0.63 | 0.482 0.156 0.922 | 0.54 | Cl2 | 2.29 |

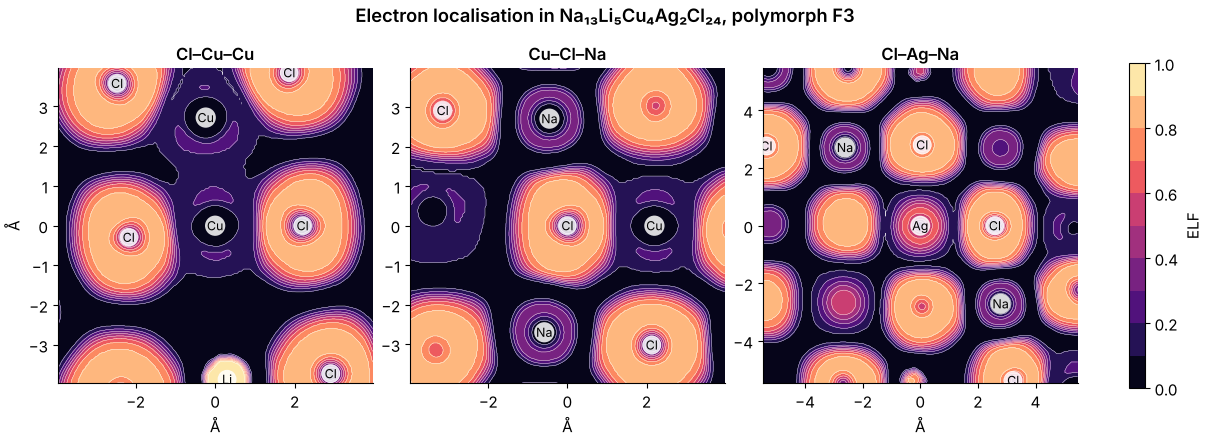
The electron localisation function of the valence electrons in planes through Cl–Cu–Cu, Cu–Cl–Na and Cl–Ag–Na. Atoms within 0.35 Å of a plane are labelled, and values inside their cores mean nothing. Any specks or ragged edges where the density is low are numerical noise.

VASP averages an electron's electrostatic energy in the smooth density over a small sphere round each nucleus. Between atoms of one element, a lower energy tends to bind the core electrons more tightly. It isn't a core level, which also feels exchange and correlation, and the true shape of the atom's own shells inside its sphere. So calculated core levels can split by more or less. These are VASP's values in eV, with the atoms in order of atomic number.

```
 average (electrostatic) potential at core
       1 -43.2772       2 -43.4749       3 -43.3737       4 -43.3559       5 -43.3051
       6 -50.9536       7 -51.0496       8 -51.0748       9 -50.9739      10 -51.0075
      11 -51.0890      12 -51.0236      13 -51.0416      14 -51.0960      15 -51.0238
      16 -51.0377      17 -51.1419      18 -51.0596      19-151.2949      20-150.9726
      21-151.0395      22-151.3476      23-150.7829      24-151.0418      25-151.4751
      26-151.0380      27-150.7826      28-151.0815      29-151.3649      30-151.2591
      31-151.0966      32-151.0623      33-151.3124      34-150.9813      35-150.7934
      36-150.8640      37-151.1608      38-151.3949      39-151.3317      40-151.1429
      41-151.1023      42-151.0828      43 -60.6667      44 -60.4430      45 -60.3786
      46 -60.3557      47 -95.6777      48 -95.5067
```

| Site | Energy at the core (eV) | Below the element's mean (eV) | Madelung potential of the Bader charges (V) | Of the nominal charges (V) |
| --- | --- | --- | --- | --- |
| Na1 | -50.954 | -0.09 | -7.81 | -9.33 |
| Na2 | -51.050 | +0.01 | -7.57 | -8.88 |
| Na3 | -51.075 | +0.03 | -7.68 | -9.07 |
| Na4 | -50.974 | -0.07 | -7.67 | -9.07 |
| Na5 | -51.008 | -0.04 | -7.86 | -9.09 |
| Na6 | -51.089 | +0.04 | -7.51 | -8.70 |
| Na7 | -51.024 | -0.02 | -7.65 | -9.01 |
| Na8 | -51.042 | 0.00 | -7.58 | -8.98 |
| Na9 | -51.096 | +0.05 | -7.61 | -8.86 |
| Na10 | -51.024 | -0.02 | -7.60 | -8.95 |
| Na11 | -51.038 | -0.01 | -7.61 | -8.81 |
| Na12 | -51.142 | +0.10 | -7.79 | -9.13 |
| Na13 | -51.060 | +0.02 | -7.60 | -8.88 |
| Li1 | -43.277 | -0.08 | -8.58 | -9.81 |
| Li2 | -43.475 | +0.12 | -9.00 | -10.34 |
| Li3 | -43.374 | +0.02 | -8.87 | -10.14 |
| Li4 | -43.356 | 0.00 | -8.83 | -10.20 |
| Li5 | -43.305 | -0.05 | -8.60 | -9.85 |
| Cu1 | -60.667 | +0.21 | -6.12 | -9.05 |
| Cu2 | -60.443 | -0.02 | -6.46 | -9.22 |
| Cu3 | -60.379 | -0.08 | -6.79 | -9.90 |
| Cu4 | -60.356 | -0.11 | -6.86 | -10.05 |
| Ag1 | -95.678 | +0.09 | -6.05 | -9.02 |
| Ag2 | -95.507 | -0.09 | -6.32 | -9.12 |
| Cl1 | -151.295 | +0.18 | +6.35 | +8.95 |
| Cl2 | -150.973 | -0.14 | +7.87 | +9.15 |
| Cl3 | -151.040 | -0.08 | +8.09 | +9.36 |
| Cl4 | -151.348 | +0.23 | +7.17 | +9.56 |
| Cl5 | -150.783 | -0.33 | +8.16 | +9.18 |
| Cl6 | -151.042 | -0.08 | +7.36 | +9.13 |
| Cl7 | -151.475 | +0.36 | +6.85 | +9.95 |
| Cl8 | -151.038 | -0.08 | +8.29 | +9.39 |
| Cl9 | -150.783 | -0.33 | +8.30 | +9.10 |
| Cl10 | -151.082 | -0.04 | +7.14 | +9.20 |
| Cl11 | -151.365 | +0.25 | +7.36 | +9.60 |
| Cl12 | -151.259 | +0.14 | +6.87 | +9.74 |
| Cl13 | -151.097 | -0.02 | +6.79 | +9.19 |
| Cl14 | -151.062 | -0.05 | +8.85 | +9.74 |
| Cl15 | -151.312 | +0.20 | +7.43 | +9.26 |
| Cl16 | -150.981 | -0.14 | +8.32 | +9.35 |
| Cl17 | -150.793 | -0.32 | +8.31 | +9.13 |
| Cl18 | -150.864 | -0.25 | +8.31 | +9.04 |
| Cl19 | -151.161 | +0.04 | +7.60 | +9.62 |
| Cl20 | -151.395 | +0.28 | +7.26 | +9.79 |
| Cl21 | -151.332 | +0.21 | +6.84 | +9.26 |
| Cl22 | -151.143 | +0.03 | +6.74 | +9.04 |
| Cl23 | -151.102 | -0.01 | +8.11 | +9.49 |
| Cl24 | -151.083 | -0.03 | +7.67 | +9.15 |

The Madelung potentials are Ewald sums over point charges at the other nuclei. A higher one binds electrons more tightly, but it leaves out the atom's own charge and the shapes of its neighbours, so it need not follow small shifts. Their energy, E = ½ Σ qV, is -3.11 eV per atom with the Bader charges and -4.66 with the nominal ones.

## Elastic constants of Na13Li5Cu4Ag2Cl24, polymorph F3

The elastic tensor says how hard the crystal is to deform in each way, and so whether it is mechanically stable, how stiff a polycrystal or a film of it would be, and how fast sound travels in it. It is found here by straining the cell a little, relaxing the atoms and reading the stress.

The values are for this polymorph's structure F3-3.

### The set-up

The calculations are in VASP, with the projector augmented-wave method, plane waves up to 600 eV and r²SCAN+rVV10. The cell has 48 atoms, and its k-mesh is 2×2×2, centred on Γ. There is no spin polarisation or spin–orbit coupling. Every distorted cell keeps that mesh and the same Fourier grids, of which the finer is 240×256×256, so that the errors of the grids cancel between cells. VASP calculates one fixed geometry at a time, which is called a point, and a quasi-Newton optimiser outside it moves the atoms between points, with a first guess at the curvatures that it corrects as it goes. The first point of a run starts from rough orbitals in PBE.

These settings move the minimum a little, so the cell was relaxed again, from where an earlier relaxation had ended, and then the atoms alone. The points' volumes were 964.75, 984.17, 964.15, 964.41, 964.41, 964.41, 964.41, 964.41, 964.41, 964.41, 964.41, 964.41, 964.41 and 964.41 Å³. The second is a deliberate change, which tests the stress against the energy. A soft crystal's stress depends strongly on where its atoms sit, so the limit on forces is 3 meV/Å, or 6 after eight points. VASP's input for the last of these points was:

```
ENCUT = 600
PREC = Normal
LASPH = True
GGA_COMPAT = False
LMAXMIX = 6
LREAL = False
ISIF = 2
ALGO = Normal
EDIFF = 2.4e-06
NELM = 100
NELMIN = 14
NBANDS = 222
ISMEAR = 0
SIGMA = 0.03
NGXF = 240
NGYF = 256
NGZF = 256
NGX = 60
NGY = 64
NGZ = 64
AMIX = 0.4
AMIX_MAG = 0.6
BMIX_MAG = 0.3
AMIN = 0.1
METAGGA = R2SCAN
LUSE_VDW = True
IVDW_NL = 2
BPARAM = 11.95
CPARAM = 0.0093
```

At the first point the electrons settled in these cycles, whose columns are the step, the energy in eV, its change, the change of the band energy, the number of evaluations, and the residuals of the orbitals and of the density:

```
DAV:   1    -0.363467464480E+03   -0.36347E+03   -0.10165E+01  4710   0.134E+01    0.613E+00
DAV:   2    -0.363338266857E+03    0.12920E+00   -0.25775E+00  5460   0.114E+01    0.389E+00
DAV:   3    -0.363310833245E+03    0.27434E-01   -0.49098E-01  5700   0.426E+00    0.219E+00
DAV:   4    -0.363304983433E+03    0.58498E-02   -0.92127E-02  5850   0.169E+00    0.778E-01
DAV:   5    -0.363303475842E+03    0.15076E-02   -0.40613E-02  5130   0.110E+00    0.338E-01
DAV:   6    -0.363302322325E+03    0.11535E-02   -0.44994E-03  5385   0.365E-01    0.237E-01
DAV:   7    -0.363301492021E+03    0.83030E-03   -0.21849E-03  5100   0.180E-01    0.994E-02
DAV:   8    -0.363301043808E+03    0.44821E-03   -0.55851E-04  5250   0.160E-01    0.512E-02
DAV:   9    -0.363300948701E+03    0.95108E-04   -0.13662E-04  5625   0.729E-02    0.411E-02
DAV:  10    -0.363300916233E+03    0.32467E-04   -0.10718E-04  5820   0.558E-02    0.175E-02
DAV:  11    -0.363300860516E+03    0.55718E-04   -0.10925E-04  5970   0.624E-02    0.178E-02
DAV:  12    -0.363300859904E+03    0.61147E-06   -0.21295E-05  4260   0.187E-02
```

For each point the next listing has VASP's last cycle, its energy in eV and its stress, and then the largest force. The stress is in kbar, in the order xx, yy, zz, xy, yz, zx, and is positive in compression. Below, stresses are multiplied by −0.1, to be in GPa and positive in tension, and are put in the order xx, yy, zz, yz, xz, xy.

```
point 1
DAV:  12    -0.363300859904E+03    0.61147E-06   -0.21295E-05  4260   0.187E-02
   1 F= -.36330086E+03 E0= -.36330086E+03  d E =-.349601E-66
  in kB      -1.31588    -1.30283    -1.31543    -0.00379    -0.01513    -0.02820
  largest force 16.8 meV/Å
point 2
DAV:  10    -0.363263158382E+03   -0.11554E-05   -0.10683E-05  3540   0.206E-02
   1 F= -.36326316E+03 E0= -.36326316E+03  d E =-.564192E-44
  in kB      -6.94158    -6.97724    -7.05419     0.01197    -0.06183    -0.02564
  largest force 25.6 meV/Å
point 3
DAV:  11    -0.363300596806E+03    0.22849E-05   -0.40716E-06  2760   0.160E-02
   1 F= -.36330060E+03 E0= -.36330060E+03  d E =-.155756E-61
  in kB      -1.05994    -1.04943    -1.07183     0.00338     0.00478    -0.01022
  largest force 23.5 meV/Å
point 4
DAV:   8    -0.363301029382E+03    0.25964E-06   -0.23690E-06  2475   0.850E-03
   1 F= -.36330103E+03 E0= -.36330103E+03  d E =-.189217E-60
  in kB      -1.24057    -1.23205    -1.25381    -0.00308     0.01024    -0.01049
  largest force 10.7 meV/Å
point 5
DAV:   5    -0.363301029205E+03   -0.20133E-07   -0.43358E-07  2145   0.380E-03
   1 F= -.36330103E+03 E0= -.36330103E+03  d E =-.356523E-60
  in kB      -1.17828    -1.17425    -1.17366     0.00212     0.01063    -0.00190
  largest force 11.9 meV/Å
point 6
DAV:   8    -0.363300639024E+03   -0.20507E-05   -0.53443E-06  3675   0.137E-02
   1 F= -.36330064E+03 E0= -.36330064E+03  d E =-.562112E-59
  in kB      -1.20392    -1.17136    -1.14030     0.01265    -0.00631     0.00285
  largest force 27.3 meV/Å
point 7
DAV:   8    -0.363301099443E+03   -0.87137E-06   -0.16232E-06  2550   0.678E-03
   1 F= -.36330110E+03 E0= -.36330110E+03  d E =-.412182E-59
  in kB      -1.17684    -1.17993    -1.15697     0.01690     0.00297    -0.00873
  largest force 9.1 meV/Å
point 8
DAV:   7    -0.363301009732E+03    0.15822E-05   -0.68047E-06  3660   0.121E-02
   1 F= -.36330101E+03 E0= -.36330101E+03  d E =-.380002E-59
  in kB      -1.17057    -1.16766    -1.13217     0.02465     0.00014    -0.00655
  largest force 11.5 meV/Å
point 9
DAV:  14    -0.363300972309E+03    0.52147E-07   -0.90746E-08  2160   0.191E-03
   1 F= -.36330097E+03 E0= -.36330097E+03  d E =-.835096E-59
  in kB      -1.18730    -1.15559    -1.15813     0.01081     0.00583    -0.00901
  largest force 17.4 meV/Å
point 10
DAV:  14    -0.363301067174E+03    0.53027E-07   -0.71975E-08  2160   0.162E-03
   1 F= -.36330107E+03 E0= -.36330107E+03  d E =-.461974E-58
  in kB      -1.16946    -1.15633    -1.16560     0.00371     0.01303    -0.00413
  largest force 10.1 meV/Å
point 11
DAV:  14    -0.363301113104E+03    0.91153E-07   -0.61548E-08  2160   0.191E-03
   1 F= -.36330111E+03 E0= -.36330111E+03  d E =-.864089E-58
  in kB      -1.17152    -1.18568    -1.15649     0.02095     0.00100     0.00731
  largest force 6.8 meV/Å
point 12
DAV:  14    -0.363301107381E+03   -0.58644E-08   -0.29392E-08  2160   0.820E-04
   1 F= -.36330111E+03 E0= -.36330111E+03  d E =-.175599E-57
  in kB      -1.16731    -1.17992    -1.13984     0.02887    -0.00527    -0.00164
  largest force 9.0 meV/Å
point 13
DAV:  14    -0.363301136018E+03    0.76689E-08   -0.22210E-08  2160   0.850E-04
   1 F= -.36330114E+03 E0= -.36330114E+03  d E =-.244367E-57
  in kB      -1.17414    -1.16414    -1.15846     0.01366     0.00479    -0.00697
  largest force 5.6 meV/Å
point 14
DAV:  14    -0.363301136087E+03   -0.30559E-09   -0.49887E-10  2130   0.121E-04
   1 F= -.36330114E+03 E0= -.36330114E+03  d E =-.253373E-57
  in kB      -1.17463    -1.16449    -1.15896     0.01366     0.00475    -0.00706
  largest force 5.5 meV/Å
```

The last point's cell, and its atoms' positions in Å and forces in eV/Å, follow. The atoms are in the order 5 Li, 13 Na, 24 Cl, 4 Cu and 2 Ag.

```
  volume of cell :      964.41
      direct lattice vectors                 reciprocal lattice vectors
    -9.427518893  0.001001623  0.000752797    -0.106072430  0.000042991  0.000156269
     0.004116729 10.157231671  0.000044353     0.000009305  0.098452082 -0.014462155
    -0.015437044 -1.479434857-10.071360811    -0.000007928  0.000000437 -0.099291500

 POSITION                                       TOTAL-FORCE (eV/Angst)
 -----------------------------------------------------------------------------------
     -7.95978      3.16986     -0.64810         0.002615      0.000965     -0.001008
     -1.66844      0.83551     -0.91034         0.003378     -0.003561     -0.002585
     -1.69041      4.29801     -2.22382        -0.000646     -0.002154     -0.002048
     -8.02238      7.08113     -5.72893        -0.002166      0.002104     -0.001864
     -4.89048      5.71350     -3.57217        -0.003922      0.001234      0.002545
     -1.70319      5.11024     -5.88766        -0.000168     -0.000228     -0.000241
     -1.67019      2.19283     -8.45351        -0.000973      0.000020     -0.000943
     -7.96402      0.10622     -2.88349         0.000240     -0.000109     -0.000384
     -1.70275      7.99428     -3.42626         0.000212     -0.001576     -0.000042
     -4.79451      6.64603     -7.64380         0.000084      0.000017      0.000211
     -4.80885      5.04535     -0.00137        -0.000223     -0.002147     -0.001088
     -4.80151      2.17474     -2.52298         0.000263      0.000233     -0.000960
     -4.79805     -0.68883     -5.07152         0.001444      0.000373      0.000714
     -4.92462      3.09937     -6.26061        -0.000411      0.000545      0.000164
     -8.00233      3.66592     -4.23836         0.000342      0.000258     -0.000139
     -8.04456      0.68265     -6.77761        -0.000045      0.000531      0.000673
     -1.66835      5.84558     -9.68415         0.000014      0.000123      0.000696
     -7.97312      6.65692     -1.75533        -0.000251      0.000117      0.000266
     -3.47162      7.93841     -9.85384         0.000370      0.000318      0.000022
     -3.13538      2.92331     -0.54015         0.000230     -0.000198      0.000322
     -3.21384      6.41778     -1.80149        -0.000100      0.000424      0.000531
     -2.91366      0.29379     -3.25852        -0.000099     -0.000186      0.000180
     -3.32515      3.85871     -4.13001         0.000051      0.000610      0.000513
     -2.96697      7.56776     -5.83816        -0.000027      0.000061      0.000245
     -3.46377      0.82214     -6.89251        -0.000194      0.000077     -0.000206
     -3.26863      4.40152     -8.01667        -0.000059      0.000033      0.000317
     -6.25184      5.40310     -5.58410        -0.000037      0.000288      0.000094
     -6.46107      8.67720     -7.10369         0.000116     -0.000010      0.000400
     -6.74923      2.48750     -8.35311         0.000008      0.000092      0.000428
     -6.39668      5.82627     -9.69711         0.000083      0.000264      0.000055
     -6.61231      1.13214     -0.69302         0.000245     -0.000002      0.000150
     -6.40718      4.43147     -2.09018         0.000074      0.000108      0.000045
     -6.05384      8.14318     -3.08395         0.000051      0.000046      0.000290
     -6.41841      1.49807     -4.63670         0.000191     -0.000041      0.000157
     -0.11691      2.31143     -2.30683         0.000329      0.000228     -0.000095
     -0.10760      5.81470     -3.81108        -0.000131     -0.000009      0.000336
     -9.27899      9.14107     -5.07178        -0.000049     -0.000095      0.000054
     -0.41747      2.61437     -6.02608        -0.000035      0.000151     -0.000066
     -9.22597      6.05468     -7.59268         0.000123     -0.000010      0.000176
     -0.52463     -0.29557     -8.60322        -0.000053     -0.000045      0.000136
     -0.12202      5.05612     -0.15125         0.000134      0.000121      0.000567
     -0.17177      8.83849     -1.28627         0.000103      0.000077      0.000171
     -1.73835      1.38127     -4.76756        -0.000083      0.000215      0.000078
     -1.66455     -0.70661     -6.53949         0.000099      0.000068      0.000356
     -7.97059      4.38176     -8.42945         0.000210      0.000274      0.000167
     -4.77983      8.35903     -1.24121         0.000181      0.000160      0.000233
     -4.82658     -0.06053     -8.91012        -0.001452     -0.000095      0.000120
     -8.02477      8.04090     -9.24408        -0.000066      0.000332      0.000259
 -----------------------------------------------------------------------------------
    total drift:                               -0.004694     -0.029015     -0.003197
```

This is the unstrained structure of polymorph F3. Reduced by its symmetry, with the conventional cell in Å and degrees and one atom of each site, it is:

```
P1; a 9.428, b 10.157, c 10.179, α 81.6, β 89.9, γ 90.0
Na 0.820 0.588 0.415
Na 0.824 0.338 0.161
Na 0.156 0.052 0.714
Na 0.820 0.837 0.660
Na 0.492 0.765 0.241
Na 0.490 0.497 0.000
Na 0.491 0.251 0.749
Na 0.492 0.005 0.496
Na 0.478 0.396 0.378
Na 0.152 0.422 0.579
Na 0.148 0.165 0.327
Na 0.824 0.716 0.038
Na 0.154 0.681 0.826
Li 0.156 0.321 0.936
Li 0.823 0.095 0.910
Li 0.821 0.455 0.779
Li 0.150 0.780 0.431
Li 0.482 0.614 0.645
Cu 0.816 0.205 0.527
Cu 0.824 0.025 0.351
Cu 0.156 0.553 0.163
Cu 0.493 0.841 0.877
Ag 0.489 0.123 0.115
Ag 0.150 0.925 0.082
Cl 0.633 0.924 0.022
Cl 0.667 0.296 0.946
Cl 0.659 0.658 0.821
Cl 0.691 0.076 0.676
Cl 0.648 0.440 0.590
Cl 0.686 0.829 0.420
Cl 0.634 0.181 0.316
Cl 0.654 0.549 0.204
Cl 0.337 0.613 0.445
Cl 0.315 0.957 0.295
Cl 0.285 0.366 0.171
Cl 0.323 0.714 0.037
Cl 0.299 0.121 0.931
Cl 0.321 0.466 0.792
Cl 0.358 0.846 0.694
Cl 0.320 0.214 0.540
Cl 0.988 0.261 0.771
Cl 0.989 0.628 0.622
Cl 0.016 0.973 0.496
Cl 0.957 0.345 0.402
Cl 0.022 0.706 0.246
Cl 0.946 0.095 0.146
Cl 0.987 0.500 0.985
Cl 0.982 0.889 0.872
Na has 6 Cl at 2.67–2.88 Å; Li has 5 or 6 Cl at 2.44–2.78 Å; Cu has 2 or 4 Cl at 2.20–2.56 Å; Ag has 5 or 6 Cl at 2.59–2.85 Å.
```

Tensors and directions refer to the frame that has x along a and y along b. In it the conventional cell's vectors, in Å, are:

```
a = 9.4275 -0.0010 -0.0008
b = 0.0041 10.1572 0.0000
c = 0.0154 1.4794 10.0714
```

### The strained cells

Hooke's law in Voigt's notation is σ = C ε, where the indices 1 to 6 stand for xx, yy, zz, yz, xz and xy, and a shear is the engineering strain, twice the tensor's entry. The symmetry of this cell leaves 21 independent constants. Each strain gives six stresses, and 6 strains fix them all. Each is taken with both signs, and half the difference of the two stresses is used, which cancels the stress at rest and the term of second order. In each run the first point has the atoms carried along by the strain, and the later ones relax them at a fixed cell. The last geometry is calculated again, from its own orbitals, since the stress settles later than the energy. The forces' change between such repeats is their noise, and can take them a little over the limit.

Strain 1 is ε₁ = 1%.

```
point 1
DAV:  16    -0.363284740140E+03   -0.15818E-05   -0.42900E-07  2280   0.442E-03
   1 F= -.36328474E+03 E0= -.36328474E+03  d E =-.440716E-70
  in kB      -6.90165    -3.82884    -3.97251    -0.03450     0.03755    -0.03256
  largest force 58.7 meV/Å
point 2
DAV:  11    -0.363286428628E+03   -0.19689E-06   -0.28533E-06  2385   0.703E-03
   1 F= -.36328643E+03 E0= -.36328643E+03  d E =-.577773E-61
  in kB      -6.04053    -3.31872    -3.24874     0.08843     0.00296    -0.00208
  largest force 22.4 meV/Å
point 3
DAV:   8    -0.363286497647E+03   -0.81877E-06   -0.44205E-06  3225   0.104E-02
   1 F= -.36328650E+03 E0= -.36328650E+03  d E =-.199910E-59
  in kB      -6.01715    -3.20800    -3.25793     0.02324     0.00899    -0.02314
  largest force 23.7 meV/Å
point 4
DAV:  10    -0.363285954878E+03    0.66088E-07   -0.15824E-06  2355   0.746E-03
   1 F= -.36328595E+03 E0= -.36328595E+03  d E =-.269093E-58
  in kB      -6.20757    -3.19272    -3.46255    -0.02728     0.01169    -0.06039
  largest force 20.5 meV/Å
point 5
DAV:  14    -0.363286904569E+03   -0.18605E-07   -0.11231E-07  2160   0.199E-03
   1 F= -.36328690E+03 E0= -.36328690E+03  d E =-.226051E-54
  in kB      -6.14525    -3.28915    -3.37432     0.01382     0.01620    -0.04677
  largest force 11.5 meV/Å
point 6
DAV:  14    -0.363286853765E+03   -0.17603E-06   -0.61813E-08  2160   0.179E-03
   1 F= -.36328685E+03 E0= -.36328685E+03  d E =-.384621E-52
  in kB      -6.19651    -3.33719    -3.38290     0.03654     0.00996    -0.03245
  largest force 23.2 meV/Å
point 7
DAV:  14    -0.363287003326E+03    0.70359E-08   -0.45411E-08  2160   0.137E-03
   1 F= -.36328700E+03 E0= -.36328700E+03  d E =-.111782E-50
  in kB      -6.12649    -3.28952    -3.33454     0.03787     0.00652    -0.03708
  largest force 8.1 meV/Å
point 8
DAV:  14    -0.363286754258E+03    0.56461E-08   -0.52422E-08  2160   0.147E-03
   1 F= -.36328675E+03 E0= -.36328675E+03  d E =-.431306E-50
  in kB      -6.08545    -3.23622    -3.30249     0.03421    -0.01137    -0.04718
  largest force 23.5 meV/Å
point 9
DAV:  14    -0.363287036013E+03   -0.33397E-08   -0.34096E-08  2160   0.103E-03
   1 F= -.36328704E+03 E0= -.36328704E+03  d E =-.985116E-50
  in kB      -6.11880    -3.27966    -3.32568     0.04349    -0.00220    -0.04836
  largest force 4.4 meV/Å
point 10
DAV:  14    -0.363287036022E+03    0.96043E-09   -0.61344E-10  2115   0.141E-04
   1 F= -.36328704E+03 E0= -.36328704E+03  d E =-.117354E-49
  in kB      -6.11778    -3.27857    -3.32459     0.04348    -0.00222    -0.04836
  largest force 4.4 meV/Å
```

The last point's cell, positions and forces are:

```
  volume of cell :      974.05
      direct lattice vectors                 reciprocal lattice vectors
    -9.521794100  0.001001600  0.000752800    -0.105022208  0.000042991  0.000156269
     0.004157900 10.157231700  0.000044400     0.000009213  0.098452082 -0.014462156
    -0.015591400 -1.479434900-10.071360800    -0.000007850  0.000000437 -0.099291500

 POSITION                                       TOTAL-FORCE (eV/Angst)
 -----------------------------------------------------------------------------------
     -8.03833      3.17558     -0.64589        -0.000716     -0.000127      0.001711
     -1.68566      0.83603     -0.91364         0.000687     -0.001964     -0.002134
     -1.71555      4.29766     -2.22826        -0.000566     -0.004054      0.001668
     -8.10260      7.08086     -5.73197        -0.002679     -0.001009     -0.002616
     -4.94014      5.69663     -3.56599        -0.002575     -0.000441      0.000462
     -1.71829      5.11308     -5.88836         0.000314      0.000157      0.000349
     -1.69211      2.18817     -8.45562         0.000077     -0.000070     -0.000025
     -8.04202      0.10780     -2.88446         0.000113      0.000274      0.000338
     -1.70997      7.99438     -3.42657         0.000384     -0.000253      0.000017
     -4.84373      6.64892     -7.63815         0.000083      0.000126      0.000124
     -4.85368      5.05077     -0.00233         0.000569     -0.000090      0.000395
     -4.84870      2.17216     -2.52260         0.000162      0.000124     -0.000149
     -4.84464     -0.69213     -5.07266         0.000333      0.000177     -0.000337
     -4.97151      3.09749     -6.26174         0.000376     -0.000084      0.000758
     -8.08722      3.66486     -4.23896        -0.000377     -0.000122     -0.000169
     -8.12386      0.68676     -6.78436         0.000526      0.000349     -0.000394
     -1.68453      5.84581     -9.68405         0.000225      0.000150     -0.000063
     -8.05011      6.65623     -1.74472         0.000213      0.000022      0.000283
     -3.51059      7.93540     -9.86024         0.000227      0.000099     -0.000153
     -3.16705      2.92248     -0.54441         0.000210      0.000186     -0.000135
     -3.24743      6.42085     -1.80521         0.000104      0.000262     -0.000014
     -2.93745      0.29535     -3.26666         0.000180      0.000176     -0.000156
     -3.36285      3.86107     -4.13493         0.000030      0.000545      0.000063
     -2.99101      7.57310     -5.84172         0.000275      0.000240     -0.000102
     -3.50015      0.81472     -6.90244        -0.000064     -0.000044     -0.000464
     -3.30066      4.40412     -8.01669         0.000192      0.000334      0.000010
     -6.31587      5.40402     -5.57885         0.000042      0.000161      0.000106
     -6.52760      8.68011     -7.10473         0.000014      0.000103      0.000124
     -6.81642      2.49769     -8.35225         0.000299      0.000334      0.000003
     -6.45983      5.83276     -9.69138         0.000235      0.000281      0.000208
     -6.68060      1.13551     -0.68537         0.000432      0.000073      0.000123
     -6.47130      4.43097     -2.08648        -0.000124     -0.000066      0.000264
     -6.11332      8.14756     -3.07516         0.000186      0.000166      0.000227
     -6.48215      1.49901     -4.63672         0.000109      0.000185     -0.000067
     -0.11528      2.31091     -2.30052         0.000207      0.000122      0.000083
     -0.10970      5.81080     -3.80615         0.000204      0.000233     -0.000026
     -9.37431      9.14169     -5.07847         0.000058      0.000304     -0.000140
     -0.42925      2.60744     -6.02433        -0.000155      0.000039      0.000021
     -9.31291      6.05099     -7.59220         0.000296      0.000053     -0.000038
     -0.53335     -0.30044     -8.60041         0.000057      0.000128      0.000109
     -0.12087      5.05593     -0.14291         0.000312      0.000128      0.000229
     -0.17072      8.83900     -1.28301         0.000223      0.000173      0.000139
     -1.75165      1.37055     -4.77405         0.000051      0.000200     -0.000042
     -1.68127     -0.70764     -6.54204         0.000038      0.000056     -0.000047
     -8.04588      4.38666     -8.42949         0.000200      0.000239      0.000060
     -4.83204      8.36360     -1.24006         0.000087      0.000423      0.000108
     -4.87657     -0.06729     -8.91549        -0.001067      0.001305     -0.000986
     -8.10809      8.04478     -9.24166        -0.000006      0.000397      0.000276
 -----------------------------------------------------------------------------------
    total drift:                                0.008571     -0.023837      0.022140
```

Strain 1 reversed is ε₁ = −1%.

```
point 1
DAV:  14    -0.363282078837E+03   -0.12217E-05   -0.16688E-06  2520   0.732E-03
   1 F= -.36328208E+03 E0= -.36328208E+03  d E =-.640924E-12
  in kB       4.72056     1.66476     1.83224     0.06266    -0.02819     0.03319
  largest force 60.7 meV/Å
point 2
DAV:   8    -0.363284415602E+03    0.13446E-05   -0.13374E-05  4365   0.170E-02
   1 F= -.36328442E+03 E0= -.36328442E+03  d E =-.498776E-81
  in kB       3.73483     1.00354     0.96780     0.00079    -0.00304     0.03250
  largest force 26.1 meV/Å
point 3
DAV:  10    -0.363283558380E+03    0.30621E-06   -0.34966E-06  2655   0.925E-03
   1 F= -.36328356E+03 E0= -.36328356E+03  d E =-.215241E-74
  in kB       3.59175     0.87374     0.83489     0.02664    -0.01787     0.06229
  largest force 48.6 meV/Å
point 4
DAV:   9    -0.363284655212E+03    0.18206E-05   -0.15693E-06  2490   0.110E-02
   1 F= -.36328466E+03 E0= -.36328466E+03  d E =-.419817E-71
  in kB       3.85603     1.09413     1.06350     0.00898     0.00215     0.04171
  largest force 10.4 meV/Å
point 5
DAV:  14    -0.363284671461E+03    0.20642E-07   -0.41616E-08  2160   0.111E-03
   1 F= -.36328467E+03 E0= -.36328467E+03  d E =-.769437E-69
  in kB       3.89978     1.11698     1.12854     0.02806    -0.02191     0.04762
  largest force 13.4 meV/Å
point 6
DAV:  14    -0.363284699047E+03    0.33164E-07   -0.34848E-08  2160   0.999E-04
   1 F= -.36328470E+03 E0= -.36328470E+03  d E =-.884521E-68
  in kB       3.92453     1.13848     1.16354     0.03235    -0.02971     0.05863
  largest force 9.8 meV/Å
point 7
DAV:  14    -0.363284743356E+03    0.36598E-07   -0.56691E-08  2160   0.148E-03
   1 F= -.36328474E+03 E0= -.36328474E+03  d E =-.273311E-67
  in kB       3.94437     1.14619     1.16758     0.01160    -0.01671     0.06002
  largest force 9.1 meV/Å
point 8
DAV:  14    -0.363284757870E+03    0.18350E-07   -0.41533E-08  2160   0.118E-03
   1 F= -.36328476E+03 E0= -.36328476E+03  d E =-.449647E-67
  in kB       3.93443     1.17097     1.13824    -0.01201    -0.01365     0.02257
  largest force 12.5 meV/Å
point 9
DAV:  14    -0.363284774641E+03    0.16313E-07   -0.31665E-08  2160   0.106E-03
   1 F= -.36328477E+03 E0= -.36328477E+03  d E =-.464270E-67
  in kB       3.93762     1.15811     1.14861     0.00103    -0.01203     0.03379
  largest force 9.2 meV/Å
point 10
DAV:  14    -0.363284763343E+03   -0.64101E-08   -0.37097E-08  2160   0.856E-04
   1 F= -.36328476E+03 E0= -.36328476E+03  d E =-.121530E-66
  in kB       3.94516     1.15027     1.17038     0.00609    -0.00777     0.05517
  largest force 8.6 meV/Å
point 11
DAV:  14    -0.363284778258E+03    0.65011E-07   -0.41762E-08  2160   0.166E-03
   1 F= -.36328478E+03 E0= -.36328478E+03  d E =-.889276E-67
  in kB       3.93701     1.16685     1.15403     0.00070    -0.01844     0.04497
  largest force 7.9 meV/Å
point 12
DAV:  14    -0.363284748417E+03    0.47708E-07   -0.22829E-08  2160   0.896E-04
   1 F= -.36328475E+03 E0= -.36328475E+03  d E =-.582512E-67
  in kB       3.94266     1.15933     1.15548    -0.00096    -0.01103     0.02222
  largest force 12.4 meV/Å
point 13
DAV:  14    -0.363284804618E+03    0.34706E-08   -0.26074E-08  2145   0.921E-04
   1 F= -.36328480E+03 E0= -.36328480E+03  d E =-.988937E-67
  in kB       3.93831     1.15671     1.15974     0.00382    -0.01347     0.04003
  largest force 2.6 meV/Å
point 14
DAV:  14    -0.363284804628E+03    0.64756E-09   -0.91651E-10  2115   0.138E-04
   1 F= -.36328480E+03 E0= -.36328480E+03  d E =-.996456E-67
  in kB       3.93863     1.15699     1.16009     0.00384    -0.01353     0.04003
  largest force 2.5 meV/Å
```

The last point's cell, positions and forces are:

```
  volume of cell :      954.76
      direct lattice vectors                 reciprocal lattice vectors
    -9.333243700  0.001001600  0.000752800    -0.107143869  0.000042990  0.000156268
     0.004075500 10.157231700  0.000044400     0.000009399  0.098452082 -0.014462156
    -0.015282600 -1.479434900-10.071360800    -0.000008009  0.000000437 -0.099291500

 POSITION                                       TOTAL-FORCE (eV/Angst)
 -----------------------------------------------------------------------------------
     -7.88021      3.16965     -0.64823        -0.000239     -0.001216      0.000298
     -1.66340      0.83291     -0.91734         0.001257      0.001533      0.001236
     -1.66906      4.29938     -2.22395        -0.000918     -0.000231      0.001807
     -7.94710      7.08285     -5.71779        -0.002100     -0.000312      0.001240
     -4.83510      5.71171     -3.57803         0.000628     -0.000817      0.000175
     -1.68611      5.10433     -5.88753        -0.000248      0.000041     -0.000108
     -1.65107      2.19342     -8.45267         0.000087     -0.000020      0.000072
     -7.88089      0.10510     -2.88098         0.000497     -0.000203     -0.000269
     -1.69033      7.99431     -3.42599        -0.001356      0.000537     -0.000441
     -4.74145      6.64270     -7.64939         0.000215      0.000116     -0.000003
     -4.76191      5.04277     -0.00191         0.000309      0.002307      0.000959
     -4.75922      2.17683     -2.52399         0.000007     -0.001106      0.000190
     -4.75015     -0.68906     -5.06954         0.000057      0.000127     -0.000058
     -4.88166      3.09878     -6.26049        -0.001293      0.000717     -0.000631
     -7.91968      3.66653     -4.23796         0.000266     -0.000326     -0.000124
     -7.96017      0.67999     -6.77587         0.001100      0.000201      0.000228
     -1.65648      5.84598     -9.68293        -0.000016      0.000045     -0.000689
     -7.89619      6.66135     -1.75758         0.000171     -0.000053     -0.000335
     -3.43444      7.94249     -9.84906        -0.000197     -0.000069     -0.000208
     -3.10609      2.92387     -0.53820        -0.000150      0.000200      0.000033
     -3.17964      6.41453     -1.80064        -0.000089      0.000077     -0.000386
     -2.88909      0.29193     -3.25116         0.000254      0.000065     -0.000308
     -3.28595      3.85177     -4.12671         0.000135     -0.000541     -0.000119
     -2.93807      7.56214     -5.83566         0.000200      0.000060     -0.000332
     -3.42825      0.82935     -6.88113         0.000340     -0.000034      0.000072
     -3.23679      4.39708     -8.01568         0.000189      0.000017      0.000001
     -6.18669      5.40187     -5.58824         0.000066     -0.000054     -0.000152
     -6.39329      8.67270     -7.10126         0.000030     -0.000219     -0.000047
     -6.68198      2.48064     -8.35599         0.000063      0.000310     -0.000224
     -6.33195      5.82138     -9.70023         0.000025      0.000139     -0.000174
     -6.54495      1.13166     -0.69775         0.000066     -0.000097      0.000129
     -6.34369      4.43320     -2.09321         0.000166     -0.000079     -0.000071
     -5.99618      8.13964     -3.09200         0.000129     -0.000099      0.000066
     -6.35442      1.49695     -4.63710         0.000167     -0.000027     -0.000142
     -0.11807      2.31387     -2.31326         0.000153     -0.000039      0.000001
     -0.10327      5.82040     -3.81548         0.000147     -0.000034     -0.000269
     -9.18173      9.14594     -5.06385         0.000011     -0.000012     -0.000321
     -0.40432      2.62041     -6.03062         0.000033     -0.000217      0.000004
     -9.13932      6.06176     -7.59146         0.000321     -0.000113     -0.000076
     -0.51703     -0.29128     -8.60639         0.000110     -0.000065     -0.000109
     -0.12447      5.05797     -0.15678         0.000198      0.000063      0.000107
     -0.17360      8.83986     -1.28823         0.000085     -0.000070     -0.000045
     -1.72099      1.38899     -4.76234         0.000144     -0.000082     -0.000103
     -1.64519     -0.70977     -6.54216         0.000042     -0.000081     -0.000127
     -7.89622      4.38012     -8.42652         0.000209     -0.000038     -0.000158
     -4.73037      8.35934     -1.24422         0.000142      0.000065     -0.000206
     -4.77793     -0.05381     -8.90146        -0.001077     -0.000375     -0.000386
     -7.94132      8.03826     -9.24539        -0.000337      0.000012     -0.000000
 -----------------------------------------------------------------------------------
    total drift:                               -0.034656     -0.053012     -0.001573
```

Strain 2 is ε₂ = 1%.

```
point 1
DAV:  14    -0.363283988502E+03   -0.13665E-05   -0.22798E-06  2715   0.919E-03
   1 F= -.36328399E+03 E0= -.36328399E+03  d E =-.321804E-56
  in kB      -3.83711    -7.07497    -3.46840     0.41677     0.01037     0.24018
  largest force 73.4 meV/Å
point 2
DAV:  10    -0.363286608695E+03    0.25684E-08   -0.75858E-06  4035   0.106E-02
   1 F= -.36328661E+03 E0= -.36328661E+03  d E =-.846753E-53
  in kB      -3.28245    -5.87679    -3.14424     0.29010    -0.02795     0.05151
  largest force 29.6 meV/Å
point 3
DAV:   8    -0.363286316098E+03   -0.81279E-06   -0.11356E-05  4290   0.135E-02
   1 F= -.36328632E+03 E0= -.36328632E+03  d E =-.583640E-51
  in kB      -3.17626    -5.71461    -3.07252     0.28513    -0.03660     0.05518
  largest force 25.2 meV/Å
point 4
DAV:  10    -0.363287084653E+03   -0.88265E-07   -0.15126E-06  2370   0.680E-03
   1 F= -.36328708E+03 E0= -.36328708E+03  d E =-.180414E-51
  in kB      -3.31407    -5.94840    -3.16389     0.29859    -0.01830     0.06966
  largest force 14.5 meV/Å
point 5
DAV:  14    -0.363287185044E+03    0.17536E-06   -0.69791E-08  2160   0.181E-03
   1 F= -.36328719E+03 E0= -.36328719E+03  d E =-.519691E-51
  in kB      -3.29935    -5.96160    -3.14505     0.29268    -0.01625     0.07915
  largest force 14.5 meV/Å
point 6
DAV:  14    -0.363287214781E+03    0.94151E-08   -0.30951E-07  2160   0.212E-03
   1 F= -.36328721E+03 E0= -.36328721E+03  d E =-.607648E-51
  in kB      -3.31440    -5.91507    -3.15320     0.26287    -0.03339     0.06131
  largest force 16.4 meV/Å
point 7
DAV:  14    -0.363287244485E+03    0.48749E-09   -0.52300E-08  2160   0.123E-03
   1 F= -.36328724E+03 E0= -.36328724E+03  d E =-.739648E-51
  in kB      -3.30860    -5.94269    -3.13776     0.28881    -0.04154     0.07568
  largest force 13.8 meV/Å
point 8
DAV:  14    -0.363287178514E+03    0.37139E-06   -0.13882E-07  2160   0.226E-03
   1 F= -.36328718E+03 E0= -.36328718E+03  d E =-.768888E-51
  in kB      -3.31821    -5.97085    -3.15743     0.30361    -0.03259     0.08069
  largest force 11.3 meV/Å
point 9
DAV:  14    -0.363287267059E+03   -0.28202E-07   -0.95745E-08  2160   0.165E-03
   1 F= -.36328727E+03 E0= -.36328727E+03  d E =-.379087E-51
  in kB      -3.31515    -5.94872    -3.14546     0.28849    -0.03081     0.08033
  largest force 7.1 meV/Å
point 10
DAV:  14    -0.363287258178E+03   -0.15014E-06   -0.62842E-08  2160   0.180E-03
   1 F= -.36328726E+03 E0= -.36328726E+03  d E =-.125281E-50
  in kB      -3.31034    -5.91627    -3.14221     0.27004    -0.04453     0.06993
  largest force 15.6 meV/Å
point 11
DAV:  14    -0.363287316819E+03    0.51834E-07   -0.30729E-08  2160   0.111E-03
   1 F= -.36328732E+03 E0= -.36328732E+03  d E =-.979515E-51
  in kB      -3.31527    -5.95330    -3.14706     0.28916    -0.04117     0.07665
  largest force 6.7 meV/Å
point 12
DAV:  14    -0.363287312525E+03    0.30544E-07   -0.20166E-08  2160   0.950E-04
   1 F= -.36328731E+03 E0= -.36328731E+03  d E =-.139478E-50
  in kB      -3.32896    -5.94524    -3.15040     0.27910    -0.03248     0.07277
  largest force 12.2 meV/Å
point 13
DAV:  14    -0.363287341157E+03    0.10827E-07   -0.25263E-08  2160   0.111E-03
   1 F= -.36328734E+03 E0= -.36328734E+03  d E =-.111169E-50
  in kB      -3.31974    -5.93758    -3.13554     0.28333    -0.03423     0.06962
  largest force 4.2 meV/Å
point 14
DAV:  14    -0.363287341129E+03   -0.59663E-09   -0.77369E-10  2070   0.141E-04
   1 F= -.36328734E+03 E0= -.36328734E+03  d E =-.111526E-50
  in kB      -3.32086    -5.93864    -3.13661     0.28337    -0.03420     0.06967
  largest force 4.1 meV/Å
```

The last point's cell, positions and forces are:

```
  volume of cell :      974.05
      direct lattice vectors                 reciprocal lattice vectors
    -9.427518900  0.001011600  0.000752800    -0.106072430  0.000042565  0.000156269
     0.004116700 10.258804000  0.000044400     0.000009305  0.097477309 -0.014462155
    -0.015437000 -1.494229200-10.071360800    -0.000007929  0.000000433 -0.099291500

 POSITION                                       TOTAL-FORCE (eV/Angst)
 -----------------------------------------------------------------------------------
     -7.95954      3.21080     -0.63736         0.002239     -0.002173     -0.000783
     -1.66140      0.85054     -0.88702        -0.000028      0.001333      0.001430
     -1.69351      4.33581     -2.21906         0.001339     -0.003834      0.000524
     -8.02783      7.15187     -5.72346         0.001247     -0.002412      0.001613
     -4.88912      5.73647     -3.57096        -0.001633      0.000811     -0.000843
     -1.70339      5.16392     -5.88874         0.000012      0.000088      0.000027
     -1.67296      2.21234     -8.45362        -0.000077      0.000133      0.000070
     -7.96200      0.11468     -2.88011        -0.000424      0.000333      0.000036
     -1.70387      8.07975     -3.42745        -0.000237      0.000251      0.000015
     -4.79525      6.69948     -7.63924         0.000097      0.000114     -0.000772
     -4.81118      5.10023     -0.00207        -0.000009      0.000939     -0.000256
     -4.79871      2.19909     -2.52431        -0.000123     -0.000166     -0.000484
     -4.79792     -0.69855     -5.07190         0.000267      0.000155      0.000150
     -4.92380      3.12916     -6.26001        -0.000227      0.000124     -0.000639
     -8.00962      3.70467     -4.23293        -0.000058     -0.000355      0.000388
     -8.03309      0.68981     -6.78800        -0.000284      0.000355      0.000047
     -1.66905      5.90017     -9.69081        -0.000227      0.000403     -0.000108
     -7.97326      6.72195     -1.75646         0.000220     -0.000044     -0.000299
     -3.47445      8.00653     -9.86220        -0.000291      0.000371     -0.000188
     -3.14181      2.95496     -0.53664        -0.000057      0.000310     -0.000147
     -3.22064      6.48240     -1.80840        -0.000206     -0.000218     -0.000161
     -2.90761      0.30215     -3.26216         0.000226      0.000230     -0.000108
     -3.32335      3.89897     -4.12710        -0.000202     -0.000236     -0.000191
     -2.95886      7.65366     -5.85077         0.000072      0.000397     -0.000022
     -3.47063      0.82417     -6.89930         0.000072      0.000062      0.000117
     -3.26727      4.44268     -8.01583         0.000005      0.000267      0.000057
     -6.25146      5.45383     -5.58183         0.000039     -0.000032     -0.000092
     -6.46281      8.75285     -7.10701         0.000245     -0.000030     -0.000278
     -6.76082      2.53160     -8.35236        -0.000278      0.000607     -0.000002
     -6.39672      5.88068     -9.69756        -0.000130     -0.000149      0.000230
     -6.61553      1.15986     -0.68196         0.000122     -0.000281     -0.000038
     -6.41093      4.47497     -2.08824        -0.000327     -0.000222      0.000125
     -6.06160      8.23240     -3.08373         0.000101      0.000176      0.000074
     -6.41866      1.51659     -4.63713        -0.000013      0.000017     -0.000086
     -0.11600      2.33916     -2.29873        -0.000257      0.000131      0.000097
     -0.10467      5.88173     -3.81889        -0.000335      0.000165      0.000034
     -9.27961      9.23972     -5.07710        -0.000150     -0.000123     -0.000093
     -0.42041      2.63292     -6.02336        -0.000062     -0.000038      0.000160
     -9.22314      6.11248     -7.59849         0.000208      0.000174     -0.000119
     -0.52287     -0.29227     -8.60734        -0.000298      0.000354     -0.000127
     -0.12990      5.11028     -0.15578        -0.000163      0.000276      0.000253
     -0.16459      8.92759     -1.28270         0.000135      0.000070      0.000005
     -1.72053      1.38106     -4.76511         0.000029      0.000177      0.000090
     -1.66924     -0.70132     -6.53868        -0.000298      0.000249      0.000213
     -7.97028      4.43333     -8.42570         0.000100      0.000064     -0.000451
     -4.78408      8.43878     -1.24525        -0.000054      0.000717      0.000161
     -4.81397     -0.08684     -8.91397         0.000076      0.000010      0.000192
     -8.01922      8.11950     -9.24751        -0.000402      0.000447      0.000180
 -----------------------------------------------------------------------------------
    total drift:                                0.007165     -0.049799      0.007193
```

Strain 2 reversed is ε₂ = −1%.

```
point 1
DAV:  14    -0.363281085578E+03   -0.96493E-06   -0.24704E-06  2730   0.889E-03
   1 F= -.36328109E+03 E0= -.36328109E+03  d E =-.301793E-69
  in kB       1.67554     5.05565     1.26920    -0.52402    -0.01507    -0.31749
  largest force 81.7 meV/Å
point 2
DAV:  10    -0.363283834300E+03    0.66599E-06   -0.13946E-05  4440   0.173E-02
   1 F= -.36328383E+03 E0= -.36328383E+03  d E =-.547515E-69
  in kB       1.13871     3.82879     0.95092    -0.31973    -0.00481    -0.12344
  largest force 20.6 meV/Å
point 3
DAV:   9    -0.363283885443E+03    0.23993E-05   -0.45177E-06  3600   0.181E-02
   1 F= -.36328389E+03 E0= -.36328389E+03  d E =-.133354E-67
  in kB       0.97033     3.78855     0.74486    -0.41301     0.00751    -0.18315
  largest force 23.1 meV/Å
point 4
DAV:   8    -0.363284445167E+03   -0.18239E-06   -0.30870E-06  2820   0.993E-03
   1 F= -.36328445E+03 E0= -.36328445E+03  d E =-.365076E-67
  in kB       1.21731     4.06210     0.95589    -0.40374     0.00788    -0.18859
  largest force 17.3 meV/Å
point 5
DAV:  14    -0.363283909464E+03   -0.16276E-06   -0.14971E-07  2160   0.209E-03
   1 F= -.36328391E+03 E0= -.36328391E+03  d E =-.851508E-68
  in kB       1.27060     4.11055     1.05617    -0.34683    -0.00153    -0.13623
  largest force 23.8 meV/Å
point 6
DAV:  14    -0.363284637837E+03    0.58040E-07   -0.92280E-08  2160   0.157E-03
   1 F= -.36328464E+03 E0= -.36328464E+03  d E =-.170440E-66
  in kB       1.19456     4.01752     0.95205    -0.38395     0.00717    -0.17520
  largest force 7.6 meV/Å
point 7
DAV:  14    -0.363284568102E+03    0.15374E-07   -0.65211E-08  2160   0.188E-03
   1 F= -.36328457E+03 E0= -.36328457E+03  d E =-.307621E-66
  in kB       1.17774     3.97744     0.96263    -0.36743    -0.01309    -0.16610
  largest force 22.0 meV/Å
point 8
DAV:  14    -0.363284661563E+03    0.56883E-07   -0.45415E-08  2160   0.142E-03
   1 F= -.36328466E+03 E0= -.36328466E+03  d E =-.162080E-66
  in kB       1.18193     3.95202     0.96039    -0.36485    -0.00778    -0.16102
  largest force 13.2 meV/Å
point 9
DAV:  14    -0.363284535997E+03    0.39290E-08   -0.12534E-07  2160   0.155E-03
   1 F= -.36328454E+03 E0= -.36328454E+03  d E =-.223477E-66
  in kB       1.17194     3.98375     0.93858    -0.38108     0.00296    -0.16456
  largest force 16.2 meV/Å
point 10
DAV:  14    -0.363284682895E+03   -0.29504E-07   -0.36839E-08  2160   0.124E-03
   1 F= -.36328468E+03 E0= -.36328468E+03  d E =-.366809E-66
  in kB       1.18230     3.97484     0.95017    -0.36393    -0.00392    -0.17490
  largest force 7.2 meV/Å
point 11
DAV:  14    -0.363284643784E+03    0.37835E-09   -0.48855E-08  2160   0.157E-03
   1 F= -.36328464E+03 E0= -.36328464E+03  d E =-.181101E-66
  in kB       1.19024     3.95840     0.97273    -0.35316    -0.02256    -0.15510
  largest force 14.0 meV/Å
point 12
DAV:  14    -0.363284710736E+03    0.85347E-08   -0.36930E-08  2160   0.154E-03
   1 F= -.36328471E+03 E0= -.36328471E+03  d E =-.273042E-66
  in kB       1.18901     3.96513     0.95429    -0.36299    -0.00879    -0.16118
  largest force 4.6 meV/Å
point 13
DAV:  14    -0.363284710742E+03   -0.10914E-09   -0.79295E-10  2070   0.138E-04
   1 F= -.36328471E+03 E0= -.36328471E+03  d E =-.303402E-66
  in kB       1.18749     3.96360     0.95274    -0.36299    -0.00874    -0.16119
  largest force 4.5 meV/Å
```

The last point's cell, positions and forces are:

```
  volume of cell :      954.76
      direct lattice vectors                 reciprocal lattice vectors
    -9.427518900  0.000991600  0.000752800    -0.106072430  0.000043424  0.000156269
     0.004116700 10.055659400  0.000044400     0.000009305  0.099446547 -0.014462156
    -0.015437000 -1.464640600-10.071360800    -0.000007929  0.000000442 -0.099291500

 POSITION                                       TOTAL-FORCE (eV/Angst)
 -----------------------------------------------------------------------------------
     -7.95993      3.13639     -0.64858         0.000771      0.000710     -0.004419
     -1.67220      0.81958     -0.91586        -0.001478      0.000254      0.000941
     -1.68469      4.25973     -2.22866         0.000394     -0.000628      0.001093
     -8.02280      7.01034     -5.73032         0.000848      0.002548     -0.001319
     -4.89105      5.66624     -3.57034        -0.001213     -0.001073      0.000255
     -1.70042      5.05242     -5.88644         0.000184      0.000175      0.000069
     -1.66821      2.16504     -8.45465         0.000117     -0.000144      0.000309
     -7.96985      0.10773     -2.89956         0.000099     -0.000104      0.000270
     -1.70197      7.91313     -3.42603         0.000012     -0.000035      0.000193
     -4.79347      6.57716     -7.64360        -0.000175     -0.000091      0.000147
     -4.80382      4.99680     -0.00260         0.000187      0.000177      0.000510
     -4.80345      2.14588     -2.52137         0.000375      0.000914     -0.000860
     -4.79819     -0.68229     -5.07091        -0.000020     -0.000042      0.000035
     -4.92287      3.07316     -6.26377        -0.000047      0.000021      0.000148
     -7.99579      3.62851     -4.23605         0.000188      0.000010      0.000233
     -8.04922      0.67926     -6.77833         0.000087     -0.000088      0.000068
     -1.66558      5.79919     -9.67840         0.000291     -0.001111     -0.000310
     -7.97415      6.59661     -1.75609        -0.000278     -0.000141      0.000239
     -3.47142      7.86888     -9.84357        -0.000009     -0.000090      0.000203
     -3.13156      2.89121     -0.54247        -0.000079      0.000019      0.000161
     -3.20821      6.35496     -1.79780        -0.000074     -0.000056      0.000116
     -2.92001      0.28487     -3.25470        -0.000028     -0.000147     -0.000181
     -3.32392      3.81365     -4.13264        -0.000014      0.000081      0.000114
     -2.97479      7.47866     -5.82654         0.000069     -0.000109      0.000074
     -3.45869      0.81675     -6.88733        -0.000016     -0.000213      0.000036
     -3.26490      4.35703     -8.01882         0.000046     -0.000116      0.000179
     -6.25373      5.34960     -5.58232        -0.000158      0.000029      0.000026
     -6.45829      8.59559     -7.10000         0.000010     -0.000150      0.000093
     -6.73620      2.44799     -8.35752        -0.000001     -0.000097      0.000186
     -6.39623      5.77113     -9.69694        -0.000076      0.000018      0.000154
     -6.61217      1.10681     -0.70628        -0.000142      0.000202      0.000220
     -6.40401      4.38784     -2.08900         0.000156      0.000081      0.000010
     -6.05155      8.06044     -3.08316        -0.000007      0.000009      0.000129
     -6.41577      1.48317     -4.64126        -0.000010     -0.000062      0.000106
     -0.11863      2.28820     -2.31003        -0.000161     -0.000053      0.000060
     -0.11013      5.75129     -3.80442        -0.000068     -0.000189      0.000158
     -9.27890      9.04690     -5.07185         0.000095     -0.000259      0.000022
     -0.41242      2.59269     -6.02848         0.000010     -0.000225      0.000079
     -9.22963      5.99891     -7.58545        -0.000211     -0.000046     -0.000110
     -0.52558     -0.30208     -8.60032        -0.000105      0.000002      0.000066
     -0.11646      5.00550     -0.14523         0.000064     -0.000131      0.000178
     -0.17725      8.75416     -1.29244        -0.000001      0.000024      0.000202
     -1.75684      1.38064     -4.77029        -0.000091     -0.000021      0.000020
     -1.66333     -0.71239     -6.53926        -0.000016     -0.000038      0.000121
     -7.97231      4.33372     -8.43358         0.000084      0.000113      0.000168
     -4.77665      8.28479     -1.24120        -0.000084     -0.000107      0.000032
     -4.84489     -0.03806     -8.90636         0.000321      0.000342     -0.000078
     -8.02508      7.96120     -9.24352         0.000155     -0.000165     -0.000144
 -----------------------------------------------------------------------------------
    total drift:                                0.000687      0.012048     -0.013413
```

Strain 3 is ε₃ = 1%.

```
point 1
DAV:  16    -0.363284076466E+03   -0.19481E-05   -0.61514E-07  2220   0.431E-03
   1 F= -.36328408E+03 E0= -.36328408E+03  d E =-.138824E-63
  in kB      -3.97030    -3.46534    -7.02906    -0.49080     0.04699    -0.22904
  largest force 79.4 meV/Å
point 2
DAV:  11    -0.363286580464E+03    0.44847E-06   -0.27502E-06  2460   0.672E-03
   1 F= -.36328658E+03 E0= -.36328658E+03  d E =-.350103E-53
  in kB      -3.25144    -3.16185    -5.70287    -0.19577     0.04463    -0.07630
  largest force 18.1 meV/Å
point 3
DAV:   9    -0.363286889160E+03    0.15680E-05   -0.32969E-06  3015   0.143E-02
   1 F= -.36328689E+03 E0= -.36328689E+03  d E =-.171888E-52
  in kB      -3.17283    -3.07049    -5.67083    -0.23093     0.03055    -0.11503
  largest force 15.5 meV/Å
point 4
DAV:   8    -0.363287111923E+03   -0.83955E-06   -0.75649E-06  4110   0.170E-02
   1 F= -.36328711E+03 E0= -.36328711E+03  d E =-.424327E-52
  in kB      -3.33058    -3.18234    -5.88030    -0.24789     0.00836    -0.13402
  largest force 10.5 meV/Å
point 5
DAV:  14    -0.363286995452E+03    0.36137E-06   -0.13759E-07  2160   0.201E-03
   1 F= -.36328700E+03 E0= -.36328700E+03  d E =-.218881E-52
  in kB      -3.33562    -3.19778    -5.87794    -0.23670     0.01817    -0.10808
  largest force 15.1 meV/Å
point 6
DAV:  14    -0.363287171877E+03    0.30777E-07   -0.46383E-08  2160   0.113E-03
   1 F= -.36328717E+03 E0= -.36328717E+03  d E =-.269294E-52
  in kB      -3.31150    -3.17337    -5.84764    -0.23302     0.02465    -0.11879
  largest force 10.9 meV/Å
point 7
DAV:  14    -0.363286905429E+03    0.16013E-06   -0.93716E-08  2160   0.207E-03
   1 F= -.36328691E+03 E0= -.36328691E+03  d E =-.847346E-52
  in kB      -3.24985    -3.10100    -5.74519    -0.23011     0.03278    -0.13798
  largest force 25.9 meV/Å
point 8
DAV:  14    -0.363287233102E+03    0.24466E-06   -0.17628E-07  2160   0.198E-03
   1 F= -.36328723E+03 E0= -.36328723E+03  d E =-.856481E-52
  in kB      -3.28654    -3.15022    -5.81927    -0.23290     0.02638    -0.12299
  largest force 5.4 meV/Å
point 9
DAV:  14    -0.363287196277E+03   -0.18881E-07   -0.16412E-08  2160   0.929E-04
   1 F= -.36328720E+03 E0= -.36328720E+03  d E =-.521362E-51
  in kB      -3.28779    -3.14652    -5.81177    -0.23023     0.01766    -0.12202
  largest force 10.1 meV/Å
point 10
DAV:  14    -0.363287245848E+03    0.58135E-08   -0.21065E-08  2160   0.744E-04
   1 F= -.36328725E+03 E0= -.36328725E+03  d E =-.122609E-50
  in kB      -3.28921    -3.16171    -5.82304    -0.22741     0.02896    -0.12190
  largest force 3.1 meV/Å
point 11
DAV:  14    -0.363287245892E+03   -0.10186E-09   -0.78660E-10  2115   0.130E-04
   1 F= -.36328725E+03 E0= -.36328725E+03  d E =-.684426E-50
  in kB      -3.28919    -3.16160    -5.82302    -0.22747     0.02899    -0.12188
  largest force 3.1 meV/Å
```

The last point's cell, positions and forces are:

```
  volume of cell :      974.05
      direct lattice vectors                 reciprocal lattice vectors
    -9.427518900  0.001001600  0.000760300    -0.106072430  0.000042990  0.000154722
     0.004116700 10.157231700  0.000044800     0.000009305  0.098452082 -0.014318966
    -0.015437000 -1.479434900-10.172074400    -0.000007928  0.000000437 -0.098308416

 POSITION                                       TOTAL-FORCE (eV/Angst)
 -----------------------------------------------------------------------------------
     -7.96052      3.16848     -0.66416         0.000337      0.000945     -0.001442
     -1.66903      0.82875     -0.90505         0.001146      0.000440      0.000160
     -1.69633      4.29796     -2.24993         0.000610     -0.002384      0.001773
     -8.00841      7.08674     -5.81688        -0.001955      0.002226      0.001050
     -4.89182      5.71094     -3.60427         0.001035      0.000787      0.001673
     -1.70238      5.11150     -5.94072        -0.000039     -0.000023     -0.000155
     -1.66934      2.17930     -8.53759        -0.000323     -0.001202      0.000104
     -7.96622      0.10968     -2.91900         0.000049      0.000013     -0.000253
     -1.70099      7.99478     -3.46272        -0.000012     -0.000253      0.000017
     -4.79490      6.64087     -7.72092         0.000180     -0.000471      0.000007
     -4.80392      5.04946     -0.00132         0.000030     -0.000005      0.000110
     -4.80008      2.17583     -2.55081         0.000023     -0.000624     -0.000028
     -4.80205     -0.69308     -5.12503         0.000378      0.000089     -0.000130
     -4.92040      3.10179     -6.32068        -0.000467      0.000159     -0.000337
     -8.00647      3.67042     -4.26227        -0.000001     -0.000269     -0.000178
     -8.04001      0.69214     -6.84713         0.000391      0.000704     -0.000491
     -1.66494      5.84500     -9.78266        -0.000386      0.000230      0.000029
     -7.97482      6.65850     -1.77228         0.000074      0.000032     -0.000161
     -3.47675      7.93729     -9.95945        -0.000131      0.000240      0.000121
     -3.13630      2.91707     -0.54495         0.000143      0.000145     -0.000253
     -3.21094      6.41756     -1.81479         0.000097     -0.000169     -0.000090
     -2.91450      0.29525     -3.30765        -0.000108     -0.000044      0.000116
     -3.32906      3.86358     -4.16861         0.000026     -0.000041      0.000059
     -2.96930      7.56532     -5.89201        -0.000050      0.000060      0.000059
     -3.47023      0.81022     -6.97234        -0.000110      0.000097     -0.000156
     -3.26456      4.39946     -8.09605        -0.000029      0.000003     -0.000083
     -6.25096      5.40848     -5.62718        -0.000078     -0.000019     -0.000202
     -6.46056      8.67904     -7.18404         0.000327      0.000292     -0.000279
     -6.74078      2.49363     -8.43320         0.000071      0.000132     -0.000011
     -6.40021      5.83314     -9.79861         0.000045     -0.000111      0.000002
     -6.61359      1.13317     -0.70213        -0.000155     -0.000009     -0.000262
     -6.40472      4.43432     -2.10595         0.000005      0.000060     -0.000030
     -6.04632      8.14998     -3.10274        -0.000041     -0.000074     -0.000012
     -6.41913      1.50229     -4.68179        -0.000021      0.000010     -0.000019
     -0.11970      2.31295     -2.32330        -0.000101     -0.000144     -0.000086
     -0.11574      5.81188     -3.83852        -0.000069      0.000058     -0.000079
     -9.27585      9.13904     -5.12970        -0.000016     -0.000070      0.000142
     -0.42443      2.61062     -6.07829         0.000019      0.000119     -0.000054
     -9.22333      6.04846     -7.67032        -0.000074      0.000024     -0.000123
     -0.52448     -0.30902     -8.67259        -0.000131      0.000032     -0.000124
     -0.11617      5.05252     -0.14570         0.000002      0.000011      0.000082
     -0.17352      8.84383     -1.30111         0.000007     -0.000050      0.000032
     -1.73923      1.37468     -4.81950        -0.000174     -0.000041     -0.000010
     -1.66519     -0.70263     -6.59246        -0.000055     -0.000012     -0.000347
     -7.97137      4.38217     -8.52608        -0.000167     -0.000044     -0.000092
     -4.78064      8.36343     -1.25493         0.000178     -0.000016      0.000116
     -4.83284     -0.05777     -9.00662         0.000539     -0.001151      0.000393
     -8.02414      8.04379     -9.34278        -0.001021      0.000320     -0.000559
 -----------------------------------------------------------------------------------
    total drift:                                0.041099     -0.039363      0.020746
```

Strain 3 reversed is ε₃ = −1%.

```
point 1
DAV:  15    -0.363281205382E+03   -0.13711E-05   -0.77989E-07  2340   0.524E-03
   1 F= -.36328121E+03 E0= -.36328121E+03  d E =-.162534E-12
  in kB       1.82217     1.25072     5.07359     0.62065    -0.05662     0.30002
  largest force 86.3 meV/Å
point 2
DAV:  11    -0.363284857654E+03   -0.20947E-07   -0.28560E-06  2550   0.688E-03
   1 F= -.36328486E+03 E0= -.36328486E+03  d E =-.758314E-81
  in kB       1.12799     0.96254     3.70720     0.29811    -0.06346     0.15661
  largest force 17.1 meV/Å
point 3
DAV:   9    -0.363285020792E+03   -0.76679E-06   -0.54664E-06  3720   0.148E-02
   1 F= -.36328502E+03 E0= -.36328502E+03  d E =-.146066E-75
  in kB       1.06413     0.89653     3.59713     0.27032    -0.05398     0.12695
  largest force 15.0 meV/Å
point 4
DAV:   8    -0.363285281524E+03   -0.99911E-06   -0.49729E-06  3510   0.153E-02
   1 F= -.36328528E+03 E0= -.36328528E+03  d E =-.604999E-73
  in kB       1.09449     0.90840     3.69189     0.29060    -0.04610     0.12949
  largest force 10.6 meV/Å
point 5
DAV:  14    -0.363285226515E+03   -0.23021E-07   -0.77930E-08  2160   0.152E-03
   1 F= -.36328523E+03 E0= -.36328523E+03  d E =-.850600E-71
  in kB       1.17755     0.95132     3.78524     0.28804    -0.05242     0.13130
  largest force 14.4 meV/Å
point 6
DAV:  14    -0.363285366728E+03   -0.42419E-08   -0.35061E-08  2160   0.121E-03
   1 F= -.36328537E+03 E0= -.36328537E+03  d E =-.526316E-70
  in kB       1.14910     0.94797     3.74306     0.28321    -0.06056     0.12806
  largest force 8.3 meV/Å
point 7
DAV:  14    -0.363285216558E+03    0.75088E-08   -0.64668E-08  2160   0.178E-03
   1 F= -.36328522E+03 E0= -.36328522E+03  d E =-.847903E-70
  in kB       1.09849     0.96122     3.69891     0.25971    -0.06746     0.12890
  largest force 22.5 meV/Å
point 8
DAV:  14    -0.363285432043E+03    0.18357E-07   -0.50266E-08  2160   0.139E-03
   1 F= -.36328543E+03 E0= -.36328543E+03  d E =-.234083E-69
  in kB       1.12081     0.93291     3.70025     0.26842    -0.05673     0.13053
  largest force 8.9 meV/Å
point 9
DAV:  14    -0.363285476950E+03   -0.18015E-07   -0.16153E-08  2160   0.688E-04
   1 F= -.36328548E+03 E0= -.36328548E+03  d E =-.247552E-69
  in kB       1.11506     0.94741     3.70536     0.26537    -0.05496     0.13334
  largest force 11.3 meV/Å
point 10
DAV:  14    -0.363285487054E+03   -0.29468E-07   -0.18897E-08  2160   0.944E-04
   1 F= -.36328549E+03 E0= -.36328549E+03  d E =-.348002E-69
  in kB       1.13098     0.96387     3.73247     0.27601    -0.05186     0.13705
  largest force 7.2 meV/Å
point 11
DAV:  14    -0.363285502442E+03    0.36162E-07   -0.39321E-08  2145   0.123E-03
   1 F= -.36328550E+03 E0= -.36328550E+03  d E =-.303622E-69
  in kB       1.13378     0.95674     3.72238     0.27007    -0.05423     0.13639
  largest force 5.8 meV/Å
point 12
DAV:  14    -0.363285502459E+03   -0.64756E-09   -0.58443E-10  2115   0.119E-04
   1 F= -.36328550E+03 E0= -.36328550E+03  d E =-.313336E-69
  in kB       1.13311     0.95618     3.72182     0.27002    -0.05424     0.13632
  largest force 5.9 meV/Å
```

The last point's cell, positions and forces are:

```
  volume of cell :      954.76
      direct lattice vectors                 reciprocal lattice vectors
    -9.427518900  0.001001600  0.000745300    -0.106072430  0.000042990  0.000157847
     0.004116700 10.157231700  0.000044000     0.000009305  0.098452082 -0.014608238
    -0.015437000 -1.479434900 -9.970647200    -0.000007929  0.000000438 -0.100294445

 POSITION                                       TOTAL-FORCE (eV/Angst)
 -----------------------------------------------------------------------------------
     -7.95763      3.17087     -0.61507        -0.000859      0.002684     -0.000656
     -1.66948      0.83566     -0.89904         0.000906     -0.004342      0.001815
     -1.67482      4.29195     -2.19586        -0.004911     -0.003231     -0.000318
     -8.01916      7.08398     -5.64494         0.001371     -0.000451      0.000594
     -4.89060      5.70473     -3.55142         0.003903     -0.001269     -0.001120
     -1.70167      5.11097     -5.82670         0.000179     -0.000030      0.000010
     -1.67485      2.19718     -8.36774         0.000536      0.000410     -0.000605
     -7.96875      0.10899     -2.86197         0.000056      0.000100      0.000559
     -1.70175      7.99410     -3.39007         0.000118      0.000329     -0.000369
     -4.79192      6.64907     -7.57094        -0.000069      0.000147      0.000142
     -4.80933      5.04382     -0.00320        -0.000057      0.000123      0.000203
     -4.80430      2.17409     -2.50254         0.000052      0.000068      0.000076
     -4.79323     -0.68821     -5.00980        -0.000453     -0.000052      0.000049
     -4.92477      3.09874     -6.20900        -0.000756      0.000076     -0.000531
     -7.99830      3.66481     -4.19973         0.000113      0.000715      0.000086
     -8.04673      0.67965     -6.71736         0.000010      0.000559     -0.000111
     -1.67115      5.84644     -9.58885         0.000195     -0.000046      0.000181
     -7.97123      6.65590     -1.73044         0.000293      0.000478     -0.001125
     -3.46869      7.93808     -9.75117         0.000270      0.000253      0.000109
     -3.13739      2.92767     -0.53635        -0.000010      0.000109      0.000118
     -3.22037      6.41971     -1.79246         0.000028     -0.000008      0.000076
     -2.91267      0.29211     -3.21097        -0.000232     -0.000044      0.000228
     -3.32073      3.85109     -4.09284        -0.000095     -0.000108     -0.000229
     -2.96768      7.56755     -5.78211        -0.000178      0.000102     -0.000061
     -3.46132      0.82885     -6.81502         0.000071      0.000403      0.000427
     -3.26822      4.40359     -7.93779         0.000015      0.000150      0.000049
     -6.25435      5.39360     -5.54522        -0.000064      0.000264     -0.000040
     -6.45921      8.67576     -7.02278        -0.000045      0.000040      0.000335
     -6.75697      2.48516     -8.27773         0.000011      0.000166      0.000165
     -6.39252      5.82025     -9.59468        -0.000097      0.000037      0.000182
     -6.61294      1.12952     -0.68886        -0.000127      0.000162      0.000108
     -6.40952      4.42891     -2.07153        -0.000023      0.000143     -0.000046
     -6.07034      8.13652     -3.06634        -0.000273      0.000155     -0.000224
     -6.41792      1.49724     -4.59826        -0.000042      0.000132      0.000046
     -0.11472      2.31066     -2.28366         0.000093      0.000048      0.000116
     -0.10163      5.81665     -3.77348        -0.000309     -0.000249      0.000449
     -9.28309      9.14275     -5.02220         0.000312      0.000064      0.000052
     -0.40943      2.61984     -5.97200        -0.000000      0.000307     -0.000106
     -9.22866      6.06568     -7.51166         0.000022      0.000361      0.000222
     -0.52412     -0.28309     -8.53481        -0.000043      0.000158     -0.000014
     -0.12997      5.05909     -0.15004        -0.000000      0.000100     -0.000053
     -0.16942      8.83591     -1.27274        -0.000107      0.000068      0.000045
     -1.73710      1.39208     -4.71299         0.000048      0.000101      0.000084
     -1.66931     -0.70625     -6.48214        -0.000166      0.000047      0.000008
     -7.97158      4.38572     -8.32899         0.000009     -0.000088      0.000117
     -4.77884      8.35004     -1.23323        -0.000015      0.000230      0.000137
     -4.82541     -0.06310     -8.81881         0.000100      0.000620     -0.000608
     -8.02333      8.03844     -9.14636         0.000223      0.000005     -0.000571
 -----------------------------------------------------------------------------------
    total drift:                               -0.004372     -0.041394      0.015913
```

Strain 4 is ε₄ = 1.5%.

```
point 1
DAV:  15    -0.363288216435E+03   -0.61938E-06   -0.55144E-07  2355   0.405E-03
   1 F= -.36328822E+03 E0= -.36328822E+03  d E =-.228903E-64
  in kB      -1.06774    -1.07152    -1.02019     0.53321    -2.90971    -0.79493
  largest force 59.5 meV/Å
point 2
DAV:   9    -0.363289929206E+03    0.19046E-05   -0.55436E-06  3570   0.149E-02
   1 F= -.36328993E+03 E0= -.36328993E+03  d E =-.315503E-58
  in kB      -1.18462    -1.20969    -1.10085     0.37125    -2.34877    -0.54363
  largest force 18.3 meV/Å
point 3
DAV:  10    -0.363289304329E+03    0.78686E-06   -0.28566E-06  2805   0.128E-02
   1 F= -.36328930E+03 E0= -.36328930E+03  d E =-.599583E-57
  in kB      -1.20430    -1.03944    -1.14598     0.21100    -2.14917    -0.53547
  largest force 42.1 meV/Å
point 4
DAV:  11    -0.363290323057E+03    0.10265E-05   -0.14648E-06  2265   0.939E-03
   1 F= -.36329032E+03 E0= -.36329032E+03  d E =-.153011E-57
  in kB      -1.13479    -1.12098    -1.05168     0.34238    -2.34652    -0.55506
  largest force 12.7 meV/Å
point 5
DAV:  14    -0.363290346685E+03    0.18053E-06   -0.65312E-08  2160   0.159E-03
   1 F= -.36329035E+03 E0= -.36329035E+03  d E =-.132117E-57
  in kB      -1.14323    -1.12246    -1.08278     0.33810    -2.36619    -0.56706
  largest force 17.0 meV/Å
point 6
DAV:  14    -0.363290453961E+03   -0.13242E-08   -0.48019E-08  2160   0.154E-03
   1 F= -.36329045E+03 E0= -.36329045E+03  d E =-.246139E-57
  in kB      -1.14145    -1.13619    -1.07238     0.36103    -2.37346    -0.57322
  largest force 12.5 meV/Å
point 7
DAV:  14    -0.363290400559E+03   -0.77453E-07   -0.60321E-08  2160   0.171E-03
   1 F= -.36329040E+03 E0= -.36329040E+03  d E =-.736078E-57
  in kB      -1.12419    -1.13689    -1.02259     0.37302    -2.37328    -0.57194
  largest force 14.0 meV/Å
point 8
DAV:  14    -0.363290526249E+03    0.92259E-08   -0.61457E-08  2160   0.136E-03
   1 F= -.36329053E+03 E0= -.36329053E+03  d E =-.725983E-57
  in kB      -1.12001    -1.12652    -1.04991     0.35801    -2.36815    -0.56746
  largest force 5.6 meV/Å
point 9
DAV:  14    -0.363290461232E+03    0.10838E-06   -0.52815E-08  2160   0.148E-03
   1 F= -.36329046E+03 E0= -.36329046E+03  d E =-.240223E-57
  in kB      -1.12961    -1.14128    -1.06801     0.35757    -2.36963    -0.56174
  largest force 12.0 meV/Å
point 10
DAV:  14    -0.363290543851E+03   -0.39945E-08   -0.34217E-08  2145   0.130E-03
   1 F= -.36329054E+03 E0= -.36329054E+03  d E =-.557156E-57
  in kB      -1.12376    -1.13907    -1.04647     0.36520    -2.37188    -0.56282
  largest force 6.3 meV/Å
point 11
DAV:  14    -0.363290510614E+03   -0.50219E-07   -0.30680E-08  2160   0.121E-03
   1 F= -.36329051E+03 E0= -.36329051E+03  d E =-.119917E-56
  in kB      -1.11884    -1.12791    -1.03965     0.36046    -2.36160    -0.57159
  largest force 8.9 meV/Å
point 12
DAV:  14    -0.363290563460E+03    0.55035E-07   -0.28804E-08  2130   0.114E-03
   1 F= -.36329056E+03 E0= -.36329056E+03  d E =-.683209E-57
  in kB      -1.12621    -1.13712    -1.05039     0.36369    -2.36744    -0.55846
  largest force 3.1 meV/Å
point 13
DAV:  14    -0.363290563386E+03    0.25757E-08   -0.61042E-10  2070   0.124E-04
   1 F= -.36329056E+03 E0= -.36329056E+03  d E =-.726315E-57
  in kB      -1.12596    -1.13695    -1.05006     0.36374    -2.36744    -0.55836
  largest force 3.1 meV/Å
```

The last point's cell, positions and forces are:

```
  volume of cell :      964.35
      direct lattice vectors                 reciprocal lattice vectors
    -9.427518900  0.001007200  0.000760300    -0.106072430  0.000041821  0.000155955
     0.004116700 10.157232000  0.076223600     0.000009304  0.098566092 -0.015201401
    -0.015437000 -1.554970100-10.082456600    -0.000007928  0.000745165 -0.099297089

 POSITION                                       TOTAL-FORCE (eV/Angst)
 -----------------------------------------------------------------------------------
     -7.96064      3.13984     -0.61313        -0.000123      0.000075     -0.000371
     -1.67035      0.82440     -0.89689         0.001292     -0.000411     -0.001611
     -1.69070      4.27938     -2.19777         0.000318     -0.000165      0.001176
     -8.02983      7.03962     -5.67322         0.000232      0.001580     -0.000515
     -4.89160      5.68690     -3.53101         0.002559      0.000381      0.001672
     -1.70237      5.06988     -5.85056         0.000049      0.000099      0.000030
     -1.67393      2.13025     -8.43710        -0.000006     -0.000007     -0.000025
     -7.96907      0.09130     -2.88546        -0.000302     -0.000010      0.000028
     -1.69962      7.97017     -3.36609        -0.000086     -0.000228     -0.000129
     -4.79564      6.59378     -7.59493         0.000023     -0.000072     -0.000159
     -4.82345      3.49155    -10.04335         0.000085      0.000274     -0.000426
     -4.79893      2.15434     -2.50409        -0.000117     -0.001450      0.001156
     -4.80037     -0.72264     -5.07612        -0.000150      0.000012     -0.000186
     -4.92394      3.06685     -6.23508        -0.000011      0.000173     -0.000040
     -8.00473      3.63723     -4.20030        -0.000759      0.000188      0.001534
     -8.03697      0.64371     -6.77059         0.000364      0.000551     -0.000322
     -1.66775      5.76611     -9.64462         0.000039      0.000190      0.000069
     -7.97228      6.64235     -1.70755         0.000051     -0.000111      0.000015
     -3.47151      7.86121     -9.80428        -0.000129     -0.000265      0.000042
     -3.13834      2.91817     -0.51520         0.000043     -0.000004     -0.000066
     -3.21480      6.40600     -1.75440        -0.000124     -0.000178      0.000030
     -2.91730      0.26696     -3.25849        -0.000089     -0.000017      0.000050
     -3.32753      3.84012     -4.09640        -0.000174     -0.000334     -0.000179
     -2.97155      7.52495     -5.77860        -0.000087      0.000021     -0.000062
     -3.46542      0.77881     -6.88696        -0.000154     -0.000062     -0.000151
     -3.26803      4.34635     -7.98325        -0.000056     -0.000113      0.000017
     -6.25499      5.36501     -5.54121        -0.000110      0.000109      0.000231
     -6.45980      8.63230     -7.03814        -0.000163     -0.000014     -0.000067
     -6.73792      2.42172     -8.33512        -0.000067     -0.000126     -0.000038
     -6.39452      5.75648     -9.65353        -0.000144     -0.000095     -0.000081
     -6.61038      1.11089     -0.68466        -0.000083      0.000135     -0.000080
     -6.40810      4.41346     -2.04915         0.000022      0.000051     -0.000237
     -6.05692      8.12072     -3.02419        -0.000199      0.000004     -0.000068
     -6.41711      1.47100     -4.62239        -0.000150      0.000064     -0.000013
     -0.11995      2.29707     -2.27726        -0.000089     -0.000151     -0.000059
     -0.10842      5.78736     -3.76906        -0.000316     -0.000158      0.000164
     -9.27727      9.10684     -5.00370        -0.000264      0.000005     -0.000095
     -0.41258      2.57550     -6.01049        -0.000169     -0.000103     -0.000007
     -9.21924      5.98940     -7.55207        -0.000183     -0.000057     -0.000059
     -0.51979     -0.35395     -8.60643        -0.000243     -0.000133      0.000040
     -0.11667      5.05017     -0.10835        -0.000165     -0.000119     -0.000144
     -0.17188      8.82538     -1.22228        -0.000210     -0.000128     -0.000065
     -1.74153      1.33359     -4.77620        -0.000092     -0.000079     -0.000133
     -1.66604     -0.75875     -6.55174        -0.000139     -0.000001      0.000023
     -7.97523      4.31151     -8.40797        -0.000111      0.000026     -0.000025
     -4.77428      8.34535     -1.18308        -0.000042      0.000236     -0.000202
     -4.81922     -0.13646     -8.90883         0.000090      0.000187     -0.000295
     -8.03410      7.96631     -9.17763         0.000140      0.000231     -0.000370
 -----------------------------------------------------------------------------------
    total drift:                                0.024056     -0.008278      0.031561
```

Strain 4 reversed is ε₄ = −1.5%.

```
point 1
DAV:  16    -0.363288108886E+03   -0.14383E-06   -0.57288E-07  2280   0.505E-03
   1 F= -.36328811E+03 E0= -.36328811E+03  d E =-.120898E-64
  in kB      -1.17451    -1.11713    -1.17186    -0.45000     2.95031     0.75208
  largest force 56.6 meV/Å
point 2
DAV:  11    -0.363289745306E+03    0.19507E-07   -0.19771E-06  2340   0.843E-03
   1 F= -.36328975E+03 E0= -.36328975E+03  d E =-.478622E-59
  in kB      -1.13692    -1.07750    -1.18080    -0.28783     2.37522     0.54614
  largest force 28.5 meV/Å
point 3
DAV:   9    -0.363289834399E+03   -0.27076E-06   -0.49577E-06  3750   0.131E-02
   1 F= -.36328983E+03 E0= -.36328983E+03  d E =-.363766E-59
  in kB      -1.09554    -1.14180    -1.16408    -0.23213     2.27835     0.52271
  largest force 20.0 meV/Å
point 4
DAV:   9    -0.363290318758E+03    0.13058E-05   -0.47669E-06  3015   0.133E-02
   1 F= -.36329032E+03 E0= -.36329032E+03  d E =-.554026E-58
  in kB      -1.13665    -1.10158    -1.18241    -0.31650     2.40163     0.53014
  largest force 11.7 meV/Å
point 5
DAV:  14    -0.363290390600E+03    0.45009E-07   -0.65558E-08  2160   0.150E-03
   1 F= -.36329039E+03 E0= -.36329039E+03  d E =-.167450E-57
  in kB      -1.17616    -1.11074    -1.19638    -0.32240     2.40882     0.56188
  largest force 9.3 meV/Å
point 6
DAV:  14    -0.363290471698E+03   -0.11831E-07   -0.83505E-08  2160   0.166E-03
   1 F= -.36329047E+03 E0= -.36329047E+03  d E =-.947396E-58
  in kB      -1.16394    -1.10324    -1.20563    -0.31238     2.37560     0.53831
  largest force 6.8 meV/Å
point 7
DAV:  14    -0.363290476025E+03   -0.13201E-06   -0.65481E-08  2160   0.145E-03
   1 F= -.36329048E+03 E0= -.36329048E+03  d E =-.857741E-58
  in kB      -1.14403    -1.11025    -1.17183    -0.28579     2.34560     0.54415
  largest force 11.6 meV/Å
point 8
DAV:  14    -0.363290517696E+03   -0.16487E-07   -0.51502E-08  2160   0.134E-03
   1 F= -.36329052E+03 E0= -.36329052E+03  d E =-.810874E-58
  in kB      -1.13177    -1.10147    -1.17309    -0.29500     2.36546     0.54958
  largest force 11.7 meV/Å
point 9
DAV:  14    -0.363290472585E+03    0.49651E-07   -0.49969E-08  2160   0.118E-03
   1 F= -.36329047E+03 E0= -.36329047E+03  d E =-.125145E-57
  in kB      -1.15910    -1.09942    -1.20507    -0.32572     2.39136     0.55380
  largest force 11.1 meV/Å
point 10
DAV:  14    -0.363290535405E+03    0.13133E-07   -0.51283E-08  2160   0.157E-03
   1 F= -.36329054E+03 E0= -.36329054E+03  d E =-.869225E-58
  in kB      -1.14460    -1.09146    -1.19563    -0.31260     2.37371     0.54654
  largest force 8.8 meV/Å
point 11
DAV:  14    -0.363290491807E+03   -0.45227E-07   -0.37392E-08  2160   0.141E-03
   1 F= -.36329049E+03 E0= -.36329049E+03  d E =-.120581E-57
  in kB      -1.12986    -1.10120    -1.15871    -0.28570     2.35138     0.53966
  largest force 12.8 meV/Å
point 12
DAV:  14    -0.363290549833E+03    0.35789E-06   -0.42582E-08  2160   0.152E-03
   1 F= -.36329055E+03 E0= -.36329055E+03  d E =-.862273E-58
  in kB      -1.13125    -1.09084    -1.19067    -0.30626     2.35845     0.54165
  largest force 7.3 meV/Å
point 13
DAV:  14    -0.363290542660E+03   -0.31621E-07   -0.41180E-08  2160   0.126E-03
   1 F= -.36329054E+03 E0= -.36329054E+03  d E =-.137669E-57
  in kB      -1.13888    -1.08669    -1.19666    -0.32455     2.38101     0.54778
  largest force 5.9 meV/Å
point 14
DAV:  14    -0.363290542667E+03   -0.50204E-09   -0.73566E-10  2115   0.122E-04
   1 F= -.36329054E+03 E0= -.36329054E+03  d E =-.167379E-57
  in kB      -1.14045    -1.08819    -1.19822    -0.32459     2.38111     0.54783
  largest force 5.9 meV/Å
```

The last point's cell, positions and forces are:

```
  volume of cell :      964.35
      direct lattice vectors                 reciprocal lattice vectors
    -9.427518900  0.000996000  0.000745300    -0.106072430  0.000044165  0.000156600
     0.004116700 10.157231400 -0.076134800     0.000009305  0.098349147 -0.013724537
    -0.015437000 -1.403899700-10.060265000    -0.000007929 -0.000744291 -0.099297083

 POSITION                                       TOTAL-FORCE (eV/Angst)
 -----------------------------------------------------------------------------------
     -7.96052      3.18239     -0.67520        -0.000380     -0.000785     -0.000622
     -1.66972      0.84192     -0.91355         0.000058     -0.003863     -0.002811
     -1.68488      4.31421     -2.25038        -0.004058     -0.001107     -0.001389
     -8.02103      7.12114     -5.77962        -0.000099      0.003812     -0.004540
     -4.89180      5.71785     -3.61134        -0.001145      0.002671      0.004766
     -1.69967      5.14256     -5.91655         0.001107     -0.000252      0.002237
     -1.66863      2.25537     -8.47113         0.000719      0.000734      0.000229
     -7.96384      0.12436     -2.90191        -0.000127     -0.000167      0.000484
     -1.70384      8.02091     -3.48564        -0.000252     -0.000802     -0.000451
     -4.79119      6.69095     -7.68689         0.000153      0.000186      0.000325
     -4.80818      5.04895     -0.04240        -0.000433      0.000439      0.002695
     -4.80284      2.19432     -2.54440        -0.000218     -0.002357      0.000241
     -4.79508     -0.65684     -5.06422         0.000969      0.000785      0.000934
     -4.92302      3.13868     -6.29295         0.000050      0.000638     -0.000499
     -8.00010      3.69587     -4.26612         0.000319      0.000079      0.000532
     -8.04000      0.72976     -6.79628         0.000038     -0.000163     -0.000161
     -1.67057      5.93745     -9.72252         0.000736      0.000761     -0.000674
     -7.97156      6.67230     -1.79271         0.001051     -0.000337      0.000409
     -3.47511      8.01866     -9.90305         0.001622      0.000863      0.001305
     -3.13543      2.92858     -0.56431         0.000199      0.000200     -0.000032
     -3.21478      6.43177     -1.84966         0.000562     -0.000279      0.000280
     -2.91050      0.32011     -3.25940         0.001759      0.001401     -0.001473
     -3.32199      3.87471     -4.16223         0.000879     -0.001368     -0.000292
     -2.95955      7.60871     -5.89777         0.000856      0.000886     -0.000596
     -3.46386      0.86542     -6.89989         0.000910     -0.000387      0.001001
     -3.26497      4.45812     -8.04935         0.000365     -0.000021      0.000006
     -6.25145      5.43914     -5.62409         0.000150      0.000147     -0.000307
     -6.45974      8.72098     -7.16891        -0.000155     -0.000651      0.000071
     -6.75711      2.55693     -8.37711        -0.000663      0.000825     -0.000033
     -6.39682      5.89782     -9.73574        -0.000174      0.000221     -0.000340
     -6.61492      1.14525     -0.70967         0.000051      0.000269      0.000360
     -6.40849      4.44572     -2.12514        -0.000043     -0.000448     -0.000328
     -6.05595      8.16672     -3.14252         0.000207     -0.000104     -0.000480
     -6.41655      1.53023     -4.65666         0.000051     -0.000009     -0.000282
     -0.11641      2.32628     -2.33526         0.000001     -0.001270     -0.001080
     -0.10417      5.84560     -3.84892         0.000159      0.000502     -0.000329
     -9.28150      9.17944     -5.14950        -0.000840      0.000527     -0.000789
     -0.41878      2.65204     -6.04128        -0.001577     -0.001165      0.001401
     -9.23479      6.12044     -7.63091        -0.001021      0.001564      0.001104
     -0.52628     -0.23269     -8.60455        -0.000336     -0.000102      0.000793
     -0.12853      5.06320     -0.19145        -0.000140      0.000082     -0.000170
     -0.16975      8.85593     -1.35291        -0.000181      0.000141     -0.000160
     -1.73291      1.42694     -4.75956        -0.000112     -0.000019      0.000132
     -1.66708     -0.64994     -6.52933         0.000005     -0.000024      0.000372
     -7.97000      4.45401     -8.45521         0.001389     -0.001350     -0.000441
     -4.78600      8.37608     -1.30219        -0.001160     -0.000572     -0.001179
     -4.84237      0.01849     -8.91264        -0.001154     -0.000618     -0.000373
     -8.01495      8.11526     -9.30922        -0.000097      0.000487      0.000157
 -----------------------------------------------------------------------------------
    total drift:                                0.007742     -0.080428     -0.026707
```

Strain 5 is ε₅ = 1.5%.

```
point 1
DAV:  16    -0.363285150815E+03   -0.77839E-06   -0.63865E-07  2220   0.439E-03
   1 F= -.36328515E+03 E0= -.36328515E+03  d E =-.145110E-61
  in kB      -1.07379    -0.68925    -1.41983     0.05976    -0.77091    -3.53584
  largest force 70.2 meV/Å
point 2
DAV:  11    -0.363287401546E+03    0.10336E-06   -0.20433E-06  2460   0.727E-03
   1 F= -.36328740E+03 E0= -.36328740E+03  d E =-.551179E-59
  in kB      -1.06339    -1.00541    -1.21733     0.12895    -0.52870    -2.74797
  largest force 26.2 meV/Å
point 3
DAV:   9    -0.363287600465E+03    0.14632E-07   -0.38196E-06  3105   0.132E-02
   1 F= -.36328760E+03 E0= -.36328760E+03  d E =-.732332E-58
  in kB      -1.03886    -0.89884    -1.28613     0.05768    -0.54751    -2.76083
  largest force 14.3 meV/Å
point 4
DAV:   8    -0.363287934362E+03   -0.88046E-07   -0.17296E-06  2595   0.773E-03
   1 F= -.36328793E+03 E0= -.36328793E+03  d E =-.575244E-57
  in kB      -1.13346    -0.94694    -1.35945     0.06153    -0.56661    -2.87594
  largest force 11.7 meV/Å
point 5
DAV:  14    -0.363287447830E+03   -0.21886E-07   -0.12424E-07  2160   0.207E-03
   1 F= -.36328745E+03 E0= -.36328745E+03  d E =-.141334E-55
  in kB      -1.15336    -0.96528    -1.34149     0.06737    -0.59402    -2.93601
  largest force 21.3 meV/Å
point 6
DAV:  14    -0.363288060915E+03   -0.86511E-08   -0.15617E-07  2145   0.283E-03
   1 F= -.36328806E+03 E0= -.36328806E+03  d E =-.525622E-55
  in kB      -1.10205    -0.93465    -1.31999     0.06994    -0.55812    -2.86207
  largest force 8.8 meV/Å
point 7
DAV:  14    -0.363288115831E+03    0.71763E-07   -0.30990E-08  2160   0.109E-03
   1 F= -.36328812E+03 E0= -.36328812E+03  d E =-.120934E-54
  in kB      -1.10392    -0.96550    -1.32127     0.07754    -0.56187    -2.84466
  largest force 11.1 meV/Å
point 8
DAV:  14    -0.363288141880E+03   -0.11807E-06   -0.59782E-08  2160   0.200E-03
   1 F= -.36328814E+03 E0= -.36328814E+03  d E =-.151992E-54
  in kB      -1.10693    -0.96507    -1.31614     0.06781    -0.54945    -2.83379
  largest force 7.3 meV/Å
point 9
DAV:  14    -0.363288026016E+03   -0.10346E-07   -0.53679E-08  2160   0.133E-03
   1 F= -.36328803E+03 E0= -.36328803E+03  d E =-.696444E-54
  in kB      -1.12508    -0.93709    -1.33825     0.04374    -0.54145    -2.81908
  largest force 14.0 meV/Å
point 10
DAV:  14    -0.363288159827E+03    0.75095E-07   -0.66830E-08  2160   0.211E-03
   1 F= -.36328816E+03 E0= -.36328816E+03  d E =-.268053E-54
  in kB      -1.10928    -0.95162    -1.33191     0.05872    -0.54858    -2.83716
  largest force 6.4 meV/Å
point 11
DAV:  14    -0.363288016031E+03    0.11019E-06   -0.64192E-08  2160   0.191E-03
   1 F= -.36328802E+03 E0= -.36328802E+03  d E =-.538901E-55
  in kB      -1.09231    -0.96697    -1.31202     0.07885    -0.56524    -2.84214
  largest force 16.1 meV/Å
point 12
DAV:  14    -0.363288182928E+03    0.21886E-07   -0.44236E-08  2160   0.150E-03
   1 F= -.36328818E+03 E0= -.36328818E+03  d E =-.145540E-54
  in kB      -1.11073    -0.95130    -1.32928     0.06189    -0.54980    -2.83805
  largest force 5.3 meV/Å
point 13
DAV:  14    -0.363288182978E+03   -0.99681E-09   -0.45598E-10  2070   0.109E-04
   1 F= -.36328818E+03 E0= -.36328818E+03  d E =-.145339E-54
  in kB      -1.11154    -0.95198    -1.33008     0.06195    -0.54986    -2.83799
  largest force 5.3 meV/Å
```

The last point's cell, positions and forces are:

```
  volume of cell :      964.35
      direct lattice vectors                 reciprocal lattice vectors
    -9.427513300  0.001001600 -0.069953600    -0.106079569  0.000042990  0.000951865
     0.004117000 10.157231700  0.000075300     0.000117778  0.098452082 -0.014463039
    -0.090972200 -1.479434900-10.071476600     0.000736799  0.000000437 -0.099297026

 POSITION                                       TOTAL-FORCE (eV/Angst)
 -----------------------------------------------------------------------------------
     -7.98007      3.14894     -0.70166        -0.003211      0.004086      0.001215
     -1.67959      0.83117     -0.92942        -0.001487     -0.000669      0.001734
     -1.70603      4.29611     -2.24632        -0.000507     -0.003114     -0.001323
     -8.07326      7.07883     -5.78919         0.000089      0.000465     -0.001198
     -4.92047      5.71825     -3.60691         0.000121     -0.001817     -0.000775
     -1.74609      5.11138     -5.90200        -0.000067      0.000049      0.000431
     -1.73767      2.19174     -8.46619         0.000377     -0.000160      0.000220
     -7.98455      0.10342     -2.94474         0.000327     -0.000009      0.000026
     -1.73564      7.99700     -3.43855         0.000050     -0.000422     -0.000678
     -4.84703      6.64830     -7.68060         0.000186      0.000217     -0.000158
     -4.81390      5.04677     -0.03662         0.000552      0.000091     -0.000488
     -4.82109      2.17660     -2.55908         0.000255      0.000245      0.000108
     -4.83671     -0.69041     -5.11015         0.000593     -0.000031      0.000408
     -4.97037      3.10217     -6.29458         0.000292     -0.000023     -0.000369
     -8.03338      3.66668     -4.28850        -0.001399      0.001451      0.001429
     -8.09174      0.68373     -6.83756         0.000047      0.000088     -0.000002
     -1.73935      5.84674     -9.69416         0.000154      0.000136     -0.000222
     -7.98383      6.65673     -1.81408        -0.000412      0.000090      0.000046
     -3.54641      7.94327     -9.88405         0.000481      0.000173      0.000093
     -3.14584      2.92214     -0.56003         0.000208     -0.000104     -0.000057
     -3.22411      6.41331     -1.81932         0.000118      0.000226      0.000224
     -2.94479      0.29389     -3.28475         0.000215     -0.000001      0.000054
     -3.36114      3.86184     -4.15652        -0.000092      0.000316      0.000211
     -3.00689      7.56567     -5.86159         0.000237      0.000127     -0.000083
     -3.51149      0.82090     -6.91733         0.000148     -0.000181     -0.000195
     -3.32913      4.40291     -8.04153         0.000231     -0.000060     -0.000089
     -6.29321      5.41054     -5.62365        -0.000087      0.000135     -0.000177
     -6.50560      8.68201     -7.15345         0.000153      0.000104     -0.000134
     -6.80506      2.48997     -8.39521         0.000232     -0.000206      0.000032
     -6.46666      5.82867     -9.74251         0.000196      0.000079     -0.000066
     -6.62060      1.12553     -0.74474         0.000317      0.000338     -0.000275
     -6.42550      4.42922     -2.13079         0.000222     -0.000085      0.000034
     -6.06011      8.14194     -3.11761         0.000133     -0.000012     -0.000133
     -6.45286      1.49869     -4.68297         0.000203     -0.000050      0.000045
     -0.13369      2.31012     -2.30200         0.000203     -0.000055     -0.000055
     -0.14001      5.81443     -3.80879         0.000036     -0.000031      0.000152
     -9.32089      9.14374     -5.14265         0.000062      0.000039     -0.000057
     -0.45646      2.62308     -6.03793         0.000143     -0.000174     -0.000091
     -9.28108      6.06497     -7.66308        -0.000096     -0.000063     -0.000352
     -0.57439     -0.28751     -8.61375         0.000173     -0.000055     -0.000008
     -0.11458      5.05612     -0.13995        -0.000115     -0.000166     -0.000242
     -0.18436      8.83619     -1.29277         0.000254      0.000078     -0.000017
     -1.78941      1.37738     -4.80896         0.000058      0.000159     -0.000120
     -1.70422     -0.71752     -6.55983         0.000362     -0.000009      0.000007
     -8.04129      4.37397     -8.49300         0.000459     -0.000047      0.000068
     -4.77969      8.35724     -1.27271         0.000087      0.000004      0.000089
     -4.90561     -0.04849     -8.94528         0.000127      0.000053      0.000713
     -8.09065      8.03442     -9.30600        -0.000627     -0.001202      0.000026
 -----------------------------------------------------------------------------------
    total drift:                               -0.003623     -0.030664      0.030925
```

Strain 5 reversed is ε₅ = −1.5%.

```
point 1
DAV:  15    -0.363284855385E+03   -0.14545E-05   -0.12303E-06  2460   0.557E-03
   1 F= -.36328486E+03 E0= -.36328486E+03  d E =-.862552E-72
  in kB      -0.97323    -1.51966    -0.63020     0.04284     0.77681     3.57150
  largest force 76.6 meV/Å
point 2
DAV:  10    -0.363287612814E+03    0.16072E-05   -0.11031E-05  3945   0.168E-02
   1 F= -.36328761E+03 E0= -.36328761E+03  d E =-.655169E-65
  in kB      -1.01494    -1.32913    -0.93299    -0.03868     0.53386     2.81797
  largest force 19.4 meV/Å
point 3
DAV:  10    -0.363287164169E+03    0.16598E-05   -0.21427E-06  2745   0.928E-03
   1 F= -.36328716E+03 E0= -.36328716E+03  d E =-.384164E-62
  in kB      -0.96169    -1.26026    -0.90227    -0.03334     0.44294     2.67824
  largest force 26.8 meV/Å
point 4
DAV:   8    -0.363288085508E+03   -0.12798E-05   -0.16660E-05  5100   0.185E-02
   1 F= -.36328809E+03 E0= -.36328809E+03  d E =-.143278E-61
  in kB      -1.01496    -1.32848    -0.92975    -0.03157     0.53876     2.85326
  largest force 12.5 meV/Å
point 5
DAV:  14    -0.363287934055E+03   -0.57044E-08   -0.14944E-07  2160   0.211E-03
   1 F= -.36328793E+03 E0= -.36328793E+03  d E =-.139337E-60
  in kB      -0.97549    -1.24898    -0.87612    -0.04168     0.54470     2.85961
  largest force 26.3 meV/Å
point 6
DAV:  14    -0.363288213550E+03    0.14370E-06   -0.85665E-08  2160   0.220E-03
   1 F= -.36328821E+03 E0= -.36328821E+03  d E =-.892300E-61
  in kB      -0.97143    -1.27783    -0.88379    -0.03318     0.54327     2.84864
  largest force 7.1 meV/Å
point 7
DAV:  14    -0.363288202070E+03    0.19085E-07   -0.13472E-07  2160   0.162E-03
   1 F= -.36328820E+03 E0= -.36328820E+03  d E =-.166362E-60
  in kB      -0.97026    -1.26669    -0.88568    -0.03617     0.53284     2.83952
  largest force 13.8 meV/Å
point 8
DAV:  14    -0.363288248828E+03    0.34706E-08   -0.22337E-08  2160   0.931E-04
   1 F= -.36328825E+03 E0= -.36328825E+03  d E =-.915410E-61
  in kB      -0.96960    -1.27492    -0.88285    -0.03168     0.53745     2.84285
  largest force 6.9 meV/Å
point 9
DAV:  14    -0.363288212908E+03   -0.12202E-07   -0.29516E-08  2160   0.120E-03
   1 F= -.36328821E+03 E0= -.36328821E+03  d E =-.966708E-61
  in kB      -0.97184    -1.27341    -0.89393    -0.04019     0.54147     2.84295
  largest force 12.0 meV/Å
point 10
DAV:  14    -0.363288265926E+03    0.29831E-08   -0.18919E-08  2130   0.959E-04
   1 F= -.36328827E+03 E0= -.36328827E+03  d E =-.970956E-61
  in kB      -0.96118    -1.27827    -0.88114    -0.03620     0.53686     2.84487
  largest force 5.2 meV/Å
point 11
DAV:  14    -0.363288265925E+03   -0.18190E-09   -0.69429E-10  2115   0.141E-04
   1 F= -.36328827E+03 E0= -.36328827E+03  d E =-.970306E-61
  in kB      -0.96255    -1.27970    -0.88245    -0.03622     0.53685     2.84497
  largest force 5.3 meV/Å
```

The last point's cell, positions and forces are:

```
  volume of cell :      964.35
      direct lattice vectors                 reciprocal lattice vectors
    -9.427524500  0.001001600  0.071459200    -0.106077225  0.000042991 -0.000639310
     0.004116400 10.157231700  0.000013500    -0.000099167  0.098452082 -0.014462900
     0.060098200 -1.479434900-10.071245000    -0.000752657  0.000000437 -0.099297145

 POSITION                                       TOTAL-FORCE (eV/Angst)
 -----------------------------------------------------------------------------------
     -7.94998      3.18109     -0.57856         0.000417     -0.002792      0.000140
     -1.65966      0.83504     -0.89649        -0.000815      0.002147     -0.000460
     -1.66904      4.29425     -2.20653        -0.001768      0.002225      0.001185
     -7.95958      7.09927     -5.66838         0.001640      0.004887      0.001061
     -4.86317      5.68569     -3.53177        -0.002728     -0.004009     -0.000102
     -1.65777      5.11097     -5.87091         0.000001     -0.000272      0.001002
     -1.60411      2.19632     -8.44158         0.000033      0.000046      0.000073
     -7.94498      0.11214     -2.83023        -0.001102      0.002147     -0.003798
     -1.67167      7.99252     -3.41637        -0.000007      0.000259      0.000028
     -4.74061      6.64160     -7.60531        -0.000041     -0.000186      0.000013
     -4.80424      5.04443      0.03238         0.000023      0.000205      0.000570
     -4.78426      2.17107     -2.48785         0.000276      0.000483      0.000388
     -4.75738     -0.68897     -5.03074         0.000562      0.000064     -0.000012
     -4.87990      3.09861     -6.22879         0.000233     -0.000252      0.000085
     -7.97351      3.66820     -4.17837         0.000041     -0.000161      0.000058
     -7.99566      0.68413     -6.72363        -0.000569      0.000124     -0.000920
     -1.59515      5.84601     -9.67299         0.000428     -0.000723     -0.000686
     -7.96073      6.65831     -1.69284        -0.000146     -0.000293      0.000321
     -3.39670      7.93270     -9.82591         0.000192     -0.000345     -0.000097
     -3.12624      2.92398     -0.52137         0.000246      0.000088     -0.000125
     -3.20600      6.42135     -1.78566         0.000320     -0.000095      0.000083
     -2.88266      0.29394     -3.23392         0.000078      0.000015      0.000144
     -3.28783      3.85045     -4.10475         0.000117      0.000189      0.000234
     -2.92426      7.57165     -5.81909         0.000116     -0.000173      0.000239
     -3.41657      0.82498     -6.86792         0.000022     -0.000329     -0.000140
     -3.20698      4.40103     -7.99142         0.000135     -0.000115      0.000102
     -6.21032      5.39592     -5.54043        -0.000023     -0.000180     -0.000123
     -6.41372      8.67356     -7.05323         0.000174     -0.000178      0.000102
     -6.69282      2.48706     -8.31106         0.000230     -0.000035      0.000084
     -6.32479      5.82403     -9.64972         0.000146      0.000019      0.000018
     -6.60587      1.13552     -0.64212         0.000323     -0.000354     -0.000127
     -6.39289      4.42879     -2.04363         0.000056     -0.000025      0.000108
     -6.05148      8.14562     -3.05043         0.000075     -0.000225     -0.000018
     -6.38406      1.49974     -4.59319         0.000052     -0.000077      0.000077
     -0.10120      2.31192     -2.30853         0.000063     -0.000188     -0.000003
     -0.07878      5.81478     -3.80656         0.000027     -0.000049      0.000111
     -9.23754      9.14057     -5.00453         0.000119     -0.000285     -0.000112
     -0.37750      2.60708     -6.01391         0.000050     -0.000061      0.000073
     -9.16758      6.04906     -7.51792         0.000339     -0.000075      0.000219
     -0.47287     -0.29912     -8.59647         0.000205     -0.000225     -0.000029
     -0.12881      5.05792     -0.15782         0.000276     -0.000413      0.000092
     -0.15946      8.84196     -1.28223         0.000090     -0.000031     -0.000056
     -1.69233      1.38684     -4.73171         0.000035     -0.000098      0.000055
     -1.62433     -0.69479     -6.52431         0.000289     -0.000153      0.000140
     -7.89973      4.39283     -8.36407         0.000075     -0.000130     -0.000058
     -4.77782      8.35845     -1.21355         0.000019     -0.000030      0.000149
     -4.74637     -0.07258     -8.87842        -0.000264      0.000148      0.000011
     -7.95891      8.04689     -9.18275        -0.000060     -0.000488     -0.000102
 -----------------------------------------------------------------------------------
    total drift:                               -0.009958     -0.010948     -0.012018
```

Strain 6 is ε₆ = 1.5%.

```
point 1
DAV:  16    -0.363285627641E+03   -0.55397E-06   -0.35996E-07  2310   0.349E-03
   1 F= -.36328563E+03 E0= -.36328563E+03  d E =-.230778E-74
  in kB      -1.09950    -0.34004    -1.93230    -3.47634     0.49683    -0.01341
  largest force 70.0 meV/Å
point 2
DAV:   8    -0.363288029587E+03   -0.11013E-06   -0.23940E-05  4950   0.226E-02
   1 F= -.36328803E+03 E0= -.36328803E+03  d E =-.136829E-65
  in kB      -1.08734    -0.71545    -1.60618    -2.64895     0.35493     0.09247
  largest force 38.6 meV/Å
point 3
DAV:  11    -0.363282623585E+03   -0.20317E-06   -0.34635E-06  3240   0.120E-02
   1 F= -.36328262E+03 E0= -.36328262E+03  d E =-.161832E-63
  in kB      -0.94036    -0.80690    -1.10149    -2.02609     0.11654     0.19091
  largest force 53.8 meV/Å
point 4
DAV:  12    -0.363288204330E+03    0.10971E-05   -0.27466E-06  2415   0.808E-03
   1 F= -.36328820E+03 E0= -.36328820E+03  d E =-.796231E-62
  in kB      -0.98251    -0.62507    -1.46822    -2.59537     0.31041     0.09869
  largest force 21.3 meV/Å
point 5
DAV:  14    -0.363288277390E+03    0.61817E-07   -0.66556E-08  2160   0.158E-03
   1 F= -.36328828E+03 E0= -.36328828E+03  d E =-.249193E-61
  in kB      -0.99624    -0.59433    -1.48354    -2.65482     0.33471     0.10451
  largest force 28.5 meV/Å
point 6
DAV:  14    -0.363288360212E+03   -0.25466E-09   -0.11383E-07  2160   0.196E-03
   1 F= -.36328836E+03 E0= -.36328836E+03  d E =-.252810E-61
  in kB      -0.99776    -0.52304    -1.52821    -2.75883     0.34717     0.07333
  largest force 19.2 meV/Å
point 7
DAV:  14    -0.363288577332E+03    0.26121E-08   -0.20488E-07  2160   0.184E-03
   1 F= -.36328858E+03 E0= -.36328858E+03  d E =-.442403E-61
  in kB      -1.00449    -0.54097    -1.52586    -2.74546     0.35784     0.08120
  largest force 14.8 meV/Å
point 8
DAV:  14    -0.363288634420E+03    0.87733E-07   -0.19663E-07  2160   0.290E-03
   1 F= -.36328863E+03 E0= -.36328863E+03  d E =-.224249E-60
  in kB      -0.99950    -0.56636    -1.53342    -2.72684     0.33887     0.07501
  largest force 11.6 meV/Å
point 9
DAV:  14    -0.363288712594E+03   -0.39570E-06   -0.25719E-07  2160   0.259E-03
   1 F= -.36328871E+03 E0= -.36328871E+03  d E =-.452973E-60
  in kB      -1.01148    -0.55089    -1.56325    -2.76010     0.35045     0.05059
  largest force 9.6 meV/Å
point 10
DAV:  14    -0.363288646492E+03    0.78617E-07   -0.86628E-08  2160   0.156E-03
   1 F= -.36328865E+03 E0= -.36328865E+03  d E =-.595281E-60
  in kB      -1.00965    -0.56269    -1.55755    -2.76657     0.33535     0.04890
  largest force 24.9 meV/Å
point 11
DAV:  14    -0.363288672483E+03   -0.29446E-07   -0.82862E-08  2160   0.180E-03
   1 F= -.36328867E+03 E0= -.36328867E+03  d E =-.108907E-60
  in kB      -1.01377    -0.55275    -1.56445    -2.76212     0.33896     0.08540
  largest force 11.7 meV/Å
point 12
DAV:  14    -0.363288749632E+03   -0.19805E-07   -0.47897E-08  2160   0.135E-03
   1 F= -.36328875E+03 E0= -.36328875E+03  d E =-.787048E-60
  in kB      -1.01370    -0.55069    -1.56509    -2.75814     0.35051     0.06416
  largest force 9.4 meV/Å
point 13
DAV:  14    -0.363288798731E+03   -0.27285E-08   -0.55684E-08  2160   0.128E-03
   1 F= -.36328880E+03 E0= -.36328880E+03  d E =-.770084E-60
  in kB      -1.01112    -0.54290    -1.56402    -2.76690     0.34759     0.05237
  largest force 7.7 meV/Å
point 14
DAV:  14    -0.363288809587E+03    0.56461E-07   -0.31897E-08  2160   0.127E-03
   1 F= -.36328881E+03 E0= -.36328881E+03  d E =-.290094E-60
  in kB      -1.01025    -0.53859    -1.57276    -2.77435     0.34153     0.05034
  largest force 7.0 meV/Å
point 15
DAV:  14    -0.363288843479E+03    0.31549E-07   -0.30621E-08  2160   0.133E-03
   1 F= -.36328884E+03 E0= -.36328884E+03  d E =-.392109E-60
  in kB      -1.01490    -0.54230    -1.57845    -2.77267     0.35291     0.05504
  largest force 4.2 meV/Å
point 16
DAV:  14    -0.363288843474E+03    0.20736E-08   -0.64275E-10  2070   0.120E-04
   1 F= -.36328884E+03 E0= -.36328884E+03  d E =-.391695E-60
  in kB      -1.01510    -0.54249    -1.57862    -2.77263     0.35295     0.05491
  largest force 4.2 meV/Å
```

The last point's cell, positions and forces are:

```
  volume of cell :      964.35
      direct lattice vectors                 reciprocal lattice vectors
    -9.427511400 -0.069704800  0.000752800    -0.106078719  0.000838580  0.000156269
     0.080295900 10.157262600  0.000044400    -0.000729127  0.098457550 -0.014462156
    -0.026532800 -1.479550700-10.071360800    -0.000007932  0.000000497 -0.099291500

 POSITION                                       TOTAL-FORCE (eV/Angst)
 -----------------------------------------------------------------------------------
     -7.93413      3.11059     -0.65286        -0.002691      0.001780     -0.002728
     -1.66021      0.82116     -0.91621         0.000362      0.000009      0.001125
     -1.66592      4.28555     -2.22620         0.002878      0.001005      0.000006
     -7.97842      7.02662     -5.73242         0.000471     -0.000175     -0.001379
     -4.85395      5.67755     -3.56871         0.001176      0.000754      0.001251
     -1.66441      5.08754     -5.88633         0.000359     -0.000128      0.000017
     -1.65445      2.16496     -8.45704        -0.000215      0.000367     -0.000175
     -7.95697      0.04589     -2.88235         0.000144      0.000310      0.000453
     -1.64560      7.98277     -3.42563         0.000184     -0.000737     -0.001276
     -4.74111      6.60808     -7.64412         0.000095     -0.000108      0.000177
     -4.76455      5.01215     -0.00105        -0.000018      0.000546     -0.000939
     -4.78463      2.14133     -2.52263        -0.000464     -0.000171      0.000382
     -4.80191     -0.72871     -5.07254         0.000239      0.000191      0.000163
     -4.90053      3.06483     -6.26002         0.001199     -0.001006      0.000298
     -7.97472      3.60541     -4.24055        -0.000160     -0.000247     -0.000009
     -8.03452      0.62565     -6.77677        -0.000241     -0.000020      0.000118
     -1.62583      5.83585     -9.68324         0.000020     -0.000077     -0.000047
     -7.92980      6.59738     -1.75655        -0.000123      0.000018      0.000142
     -3.42649      7.91118     -9.85730         0.000018     -0.000137     -0.000080
     -3.11308      2.89213     -0.53960        -0.000150     -0.000075     -0.000015
     -3.16110      6.38768     -1.80154        -0.000068      0.000073      0.000101
     -2.91006      0.27765     -3.26445        -0.000109      0.000089     -0.000056
     -3.29469      3.82910     -4.13161         0.000139      0.000234      0.000511
     -2.89858      7.54750     -5.84740         0.000056     -0.000210     -0.000064
     -3.45785      0.79509     -6.89291        -0.000183     -0.000519     -0.000511
     -3.23228      4.37308     -8.01724        -0.000040     -0.000172      0.000066
     -6.21337      5.36220     -5.58103         0.000261     -0.000353      0.000312
     -6.39091      8.63256     -7.10502        -0.000080     -0.000037      0.000140
     -6.71593      2.43351     -8.34855         0.000263     -0.000334      0.000149
     -6.35785      5.77746     -9.69616        -0.000007      0.000264     -0.000255
     -6.59802      1.07878     -0.69876        -0.000209      0.000285      0.000290
     -6.37237      4.38340     -2.08780         0.000002      0.000052      0.000016
     -5.99134      8.09175     -3.08421        -0.000274      0.000046     -0.000146
     -6.40386      1.45011     -4.63618        -0.000009     -0.000093      0.000025
     -0.09918      2.31571     -2.30976        -0.000285      0.000100     -0.000208
     -0.07090      5.81195     -3.80857         0.000170      0.000059     -0.000141
     -9.20668      9.07519     -5.06496        -0.000145      0.000273      0.000145
     -0.40312      2.60534     -6.02557        -0.000321     -0.000335      0.000059
     -9.18920      5.99382     -7.58902        -0.000059      0.000224      0.000354
     -0.52095     -0.31131     -8.60023        -0.000112     -0.000185      0.000086
     -0.08067      5.05118     -0.14217        -0.000178      0.000026      0.000124
     -0.11090      8.84343     -1.28808        -0.000133      0.000012      0.000008
     -1.73756      1.37802     -4.77041        -0.000071     -0.000045      0.000040
     -1.66232     -0.72177     -6.53274        -0.000045     -0.000009      0.000166
     -7.94127      4.32214     -8.42597        -0.000030      0.000136      0.000252
     -4.72911      8.33057     -1.23618        -0.000134     -0.000261      0.000213
     -4.83669     -0.08030     -8.90354        -0.000498     -0.001276      0.000098
     -7.95131      7.98230     -9.25214        -0.000982     -0.000141      0.000738
 -----------------------------------------------------------------------------------
    total drift:                                0.028130     -0.058936      0.025509
```

Strain 6 reversed is ε₆ = −1.5%.

```
point 1
DAV:  15    -0.363285452250E+03   -0.20960E-05   -0.12345E-06  2385   0.632E-03
   1 F= -.36328545E+03 E0= -.36328545E+03  d E =-.556251E-65
  in kB      -0.97833    -1.76632    -0.28278     3.44576    -0.48970    -0.03590
  largest force 68.9 meV/Å
point 2
DAV:  11    -0.363288548599E+03   -0.26448E-07   -0.21240E-06  2385   0.698E-03
   1 F= -.36328855E+03 E0= -.36328855E+03  d E =-.495699E-60
  in kB      -1.11358    -1.55268    -0.74853     2.68710    -0.34784    -0.06797
  largest force 14.5 meV/Å
point 3
DAV:  10    -0.363288469556E+03   -0.65166E-06   -0.20245E-06  2295   0.659E-03
   1 F= -.36328847E+03 E0= -.36328847E+03  d E =-.516166E-60
  in kB      -1.09625    -1.51689    -0.81315     2.60226    -0.35077    -0.11397
  largest force 25.2 meV/Å
point 4
DAV:   8    -0.363288872290E+03   -0.17544E-05   -0.22967E-06  2700   0.857E-03
   1 F= -.36328887E+03 E0= -.36328887E+03  d E =-.105332E-59
  in kB      -1.05791    -1.55135    -0.68483     2.72051    -0.36789    -0.08147
  largest force 11.7 meV/Å
point 5
DAV:  14    -0.363288799331E+03    0.99077E-07   -0.79436E-08  2160   0.168E-03
   1 F= -.36328880E+03 E0= -.36328880E+03  d E =-.385926E-59
  in kB      -1.07060    -1.59965    -0.70053     2.73302    -0.39018    -0.06840
  largest force 13.9 meV/Å
point 6
DAV:  14    -0.363289023747E+03    0.63039E-07   -0.64970E-08  2145   0.131E-03
   1 F= -.36328902E+03 E0= -.36328902E+03  d E =-.560588E-59
  in kB      -1.07183    -1.57751    -0.72679     2.69567    -0.37304    -0.08603
  largest force 8.4 meV/Å
point 7
DAV:  14    -0.363288969323E+03    0.12699E-06   -0.10739E-07  2130   0.172E-03
   1 F= -.36328897E+03 E0= -.36328897E+03  d E =-.808351E-59
  in kB      -1.05641    -1.53710    -0.74451     2.65467    -0.33824    -0.09479
  largest force 17.6 meV/Å
point 8
DAV:  14    -0.363289028965E+03   -0.36336E-07   -0.96960E-08  2160   0.242E-03
   1 F= -.36328903E+03 E0= -.36328903E+03  d E =-.297150E-58
  in kB      -1.07440    -1.52088    -0.72051     2.66074    -0.33614    -0.10012
  largest force 12.2 meV/Å
point 9
DAV:  14    -0.363288967109E+03    0.11890E-06   -0.77633E-08  2160   0.186E-03
   1 F= -.36328897E+03 E0= -.36328897E+03  d E =-.222090E-57
  in kB      -1.06844    -1.56103    -0.72820     2.67439    -0.36330    -0.08919
  largest force 16.8 meV/Å
point 10
DAV:  14    -0.363289115205E+03    0.87166E-08   -0.37215E-08  2160   0.122E-03
   1 F= -.36328912E+03 E0= -.36328912E+03  d E =-.693662E-57
  in kB      -1.07219    -1.55723    -0.72828     2.66747    -0.34059    -0.09152
  largest force 4.8 meV/Å
point 11
DAV:  14    -0.363289115228E+03    0.12878E-08   -0.80092E-10  2115   0.155E-04
   1 F= -.36328912E+03 E0= -.36328912E+03  d E =-.266725E-56
  in kB      -1.07099    -1.55632    -0.72714     2.66747    -0.34067    -0.09152
  largest force 4.8 meV/Å
```

The last point's cell, positions and forces are:

```
  volume of cell :      964.35
      direct lattice vectors                 reciprocal lattice vectors
    -9.427526400  0.071708000  0.000752800    -0.106078075 -0.000752595  0.000156268
    -0.072062500 10.157200800  0.000044400     0.000747738  0.098457690 -0.014462156
    -0.004341200 -1.479319100-10.071360800    -0.000007926  0.000000378 -0.099291500

 POSITION                                       TOTAL-FORCE (eV/Angst)
 -----------------------------------------------------------------------------------
     -7.98260      3.23190     -0.61697         0.000944     -0.000379      0.003645
     -1.67651      0.84812     -0.91011         0.000326     -0.001784     -0.002644
     -1.70685      4.30590     -2.22502         0.001682      0.000986      0.003709
     -8.05828      7.14070     -5.71040         0.000765     -0.003661     -0.003075
     -4.92594      5.73418     -3.58791        -0.002849     -0.000914      0.002543
     -1.74080      5.12852     -5.88919         0.000131     -0.000077      0.000251
     -1.69034      2.21198     -8.45115         0.000577      0.001193     -0.001293
     -7.96657      0.16736     -2.88488        -0.000176      0.000182     -0.000057
     -1.75510      8.00758     -3.42702        -0.000107     -0.000210     -0.000820
     -4.84548      6.68368     -7.64630        -0.000671     -0.000235      0.000236
     -4.85294      5.08235     -0.00393         0.000432      0.001144      0.000579
     -4.81796      2.20828     -2.52481        -0.000112      0.000054      0.000309
     -4.79531     -0.65106     -5.06987         0.000225      0.001166     -0.000017
     -4.95277      3.13303     -6.26521        -0.000391      0.000231     -0.000051
     -8.03283      3.72706     -4.22122        -0.000415     -0.000398      0.000200
     -8.04959      0.74117     -6.77868        -0.000140      0.000624     -0.000086
     -1.71285      5.85838     -9.68430         0.000109     -0.001130      0.000394
     -8.01664      6.71792     -1.74551        -0.000140      0.000669     -0.000098
     -3.51916      7.96551     -9.85665        -0.000213      0.000439      0.000310
     -3.15945      2.95526     -0.54347        -0.000137      0.000064     -0.000024
     -3.27081      6.45069     -1.80741         0.000200     -0.000039     -0.000033
     -2.91634      0.31034     -3.25657        -0.000080      0.000046      0.000059
     -3.35464      3.88487     -4.13158         0.000003      0.000030     -0.000045
     -3.03422      7.58716     -5.83014        -0.000177      0.000153     -0.000121
     -3.47209      0.84809     -6.89260         0.000187      0.000464      0.000125
     -3.30544      4.42828     -8.01717        -0.000192      0.000072     -0.000080
     -6.29237      5.44020     -5.58984         0.000478     -0.000581     -0.000219
     -6.52874      8.72192     -7.10162        -0.000047      0.000084     -0.000099
     -6.78757      2.54584     -8.36174        -0.000621      0.000126     -0.000410
     -6.43494      5.87763     -9.69759        -0.000113     -0.000116     -0.000171
     -6.62581      1.18681     -0.68660        -0.000220      0.000180     -0.000311
     -6.44302      4.48055     -2.08961        -0.000152      0.000057      0.000092
     -6.12388      8.19480     -3.08756        -0.000108      0.000189     -0.000212
     -6.43278      1.54819     -4.63794        -0.000097      0.000103     -0.000117
     -0.13097      2.30859     -2.29483        -0.000012     -0.000045      0.000194
     -0.14492      5.81808     -3.80961         0.000401      0.000530     -0.000471
     -9.35035      9.21030     -5.07869         0.000229     -0.000110     -0.000110
     -0.42971      2.62328     -6.02757         0.000217      0.000292     -0.000307
     -9.26286      6.12310     -7.59130         0.000214     -0.000299     -0.000360
     -0.52803     -0.28009     -8.60640         0.000300      0.000424     -0.000087
     -0.16823      5.06443     -0.15520         0.000009      0.000370     -0.000308
     -0.23286      8.83542     -1.28480        -0.000022      0.000141     -0.000064
     -1.74297      1.38315     -4.77369        -0.000021      0.000030      0.000032
     -1.66622     -0.69724     -6.55083         0.000014      0.000233     -0.000136
     -8.00512      4.44810     -8.43122         0.000136     -0.000169     -0.000151
     -4.83002      8.38218     -1.25414        -0.000484      0.000105     -0.000494
     -4.81526     -0.04291     -8.91895         0.000149      0.000015     -0.000157
     -8.09690      8.10196     -9.23655        -0.000032     -0.000250     -0.000051
 -----------------------------------------------------------------------------------
    total drift:                                0.017819     -0.024034      0.052977
```

### From the stresses to their changes

With a finite basis, VASP's normal stresses carry an offset, which its energies don't, and which falls as one over the volume. It can be read from any strain that changes the volume, provided that both its cells settled and stayed in the same state. Between the two signs, Simpson's rule gives the work per volume as (σ₊ + 4σ₀ + σ₋)·ε/3, and the excess of that over the rise in energy per volume, divided by the change in relative volume, is the offset.

| strain | work (MPa) | rise in energy (MPa) | change in relative volume | offset (GPa) |
| --- | --- | --- | --- | --- |
| 1 | 2.29 | -0.37 | 0.020 | 0.133 |
| 2 | 2.21 | -0.44 | 0.020 | 0.132 |
| 3 | 2.25 | -0.29 | 0.020 | 0.127 |

Their median, 0.132 GPa, times the unstrained volume over the cell's own, is taken off every normal stress from here on. The values span 0.006 GPa. That leaves the unstrained cell with a stress of -0.015 -0.016 -0.017 0.000 0.001 -0.001 GPa.

Strain 1. Less the offset, the relaxed stress is 0.481 0.197 0.201 0.000 0.005 -0.004 GPa, and the opposite strain's -0.528 -0.249 -0.250 0.001 -0.004 0.000. Half their difference is 0.504 0.223 0.226 -0.001 0.004 -0.002 GPa. From the first points, with the atoms clamped, it is 0.582 0.276 0.292 -0.003 0.003 0.005 GPa. The atoms relaxed away from where the strain put them. Taking half the difference between the two signs, the root mean square and the largest shift of each element are, in mÅ: Li 7.2 and 10.3; Na 5.0 and 7.5; Cl 7.2 and 13.0; Cu 6.7 and 11.1; Ag 7.7 and 9.8.

Strain 2. Less the offset, the relaxed stress is 0.201 0.463 0.183 0.003 -0.007 -0.028 GPa, and the opposite strain's -0.252 -0.530 -0.229 0.001 0.016 0.036. Half their difference is 0.227 0.496 0.206 0.001 -0.012 -0.032 GPa. From the first points, with the atoms clamped, it is 0.277 0.608 0.238 -0.001 -0.028 -0.047 GPa. The atoms relaxed away from where the strain put them. Taking half the difference between the two signs, the root mean square and the largest shift of each element are, in mÅ: Li 13.6 and 22.0; Na 6.3 and 10.8; Cl 10.0 and 21.1; Cu 14.2 and 22.8; Ag 20.4 and 28.6.

Strain 3. Less the offset, the relaxed stress is 0.198 0.185 0.451 -0.003 0.012 0.023 GPa, and the opposite strain's -0.247 -0.229 -0.506 0.005 -0.014 -0.027. Half their difference is 0.222 0.207 0.479 -0.004 0.013 0.025 GPa. From the first points, with the atoms clamped, it is 0.291 0.237 0.606 -0.005 0.026 0.056 GPa. The atoms relaxed away from where the strain put them. Taking half the difference between the two signs, the root mean square and the largest shift of each element are, in mÅ: Li 17.2 and 29.2; Na 6.2 and 12.2; Cl 10.4 and 21.5; Cu 10.9 and 14.4; Ag 6.5 and 6.6.

Strain 4. Less the offset, the relaxed stress is -0.020 -0.019 -0.027 0.237 0.056 -0.036 GPa, and the opposite strain's -0.018 -0.024 -0.013 -0.238 -0.055 0.032. Half their difference is -0.001 0.002 -0.007 0.237 0.055 -0.034 GPa. From the first points, with the atoms clamped, it is -0.005 -0.002 -0.008 0.293 0.077 -0.049 GPa. The atoms relaxed away from where the strain put them. Taking half the difference between the two signs, the root mean square and the largest shift of each element are, in mÅ: Li 10.3 and 17.9; Na 8.4 and 14.0; Cl 8.1 and 14.5; Cu 14.0 and 22.1; Ag 14.2 and 15.9.

Strain 5. Less the offset, the relaxed stress is -0.021 -0.037 0.001 0.055 0.284 -0.006 GPa, and the opposite strain's -0.036 -0.004 -0.044 -0.054 -0.284 0.004. Half their difference is 0.007 -0.016 0.022 0.054 0.284 -0.005 GPa. From the first points, with the atoms clamped, it is 0.005 -0.042 0.039 0.077 0.355 -0.001 GPa. The atoms relaxed away from where the strain put them. Taking half the difference between the two signs, the root mean square and the largest shift of each element are, in mÅ: Li 14.3 and 19.1; Na 4.5 and 6.9; Cl 8.9 and 22.3; Cu 18.4 and 29.0; Ag 13.6 and 17.8.

Strain 6. Less the offset, the relaxed stress is -0.031 -0.078 0.025 -0.035 -0.005 0.277 GPa, and the opposite strain's -0.025 0.023 -0.060 0.034 0.009 -0.267. Half their difference is -0.003 -0.051 0.043 -0.035 -0.007 0.272 GPa. From the first points, with the atoms clamped, it is 0.006 -0.071 0.082 -0.049 -0.001 0.346 GPa. The atoms relaxed away from where the strain put them. Taking half the difference between the two signs, the root mean square and the largest shift of each element are, in mÅ: Li 14.1 and 18.0; Na 6.3 and 11.5; Cl 9.2 and 19.2; Cu 12.8 and 18.2; Ag 18.5 and 21.7.

### Checks

The energies give a second estimate of each strain's stiffness, ε·Cε/|ε|², which owes nothing to the stresses. It can be much noisier, since the number of plane waves changes in steps with the cell, and so is only a check against gross errors. The sag is the work done on a cell, by the trapezoid rule, less its rise in energy, as a mean over the two signs. It is near zero if the response is linear, and large if the atoms or electrons fell into another state.

| strain | stiffness from the stresses (GPa) | from the energies (GPa) | mean sag (meV/atom) | largest shift of an atom (mÅ) | largest stress that the fit misses (GPa) |
| --- | --- | --- | --- | --- | --- |
| 1 | 50.4 | 50.6 | -0.001 | 18.0 | 0.002 |
| 2 | 49.6 | 50.2 | -0.004 | 34.2 | 0.002 |
| 3 | 47.9 | 49.0 | -0.007 | 34.2 | 0.002 |
| 4 | 15.8 | 15.6 | 0.003 | 27.6 | 0.000 |
| 5 | 18.9 | 19.1 | -0.002 | 32.5 | 0.001 |
| 6 | 18.1 | 18.0 | 0.003 | 31.2 | 0.002 |

To test the k-mesh, strain 1's relaxed cells were calculated again on a 3×3×3 mesh, without relaxing further. Less the offset, the stress came out, in GPa, as:

```
strain 1          0.4806 0.1978 0.2023 0.0002 0.0048 -0.0044
strain 1 reversed -0.5275 -0.2487 -0.2489 0.0013 -0.0040 -0.0003
```

Divided by the strain's smallest component, 1%, the change in half their difference moves a constant by at most 0.02 GPa.

To test the strain's size, strain 6 was repeated at half of it.

For ε₆ = 0.75%, the points were:

```
point 1
DAV:  14    -0.363297264236E+03   -0.13522E-05   -0.17988E-06  2520   0.917E-03
   1 F= -.36329726E+03 E0= -.36329726E+03  d E =-.646554E-78
  in kB      -1.17047    -0.78228    -1.55958    -1.72412     0.25040    -0.00561
  largest force 33.9 meV/Å
point 2
DAV:   8    -0.363297499755E+03    0.55127E-06   -0.62994E-06  3480   0.177E-02
   1 F= -.36329750E+03 E0= -.36329750E+03  d E =-.185604E-71
  in kB      -1.14262    -0.96929    -1.35652    -1.28703     0.17130     0.05165
  largest force 20.3 meV/Å
point 3
DAV:  11    -0.363296682571E+03    0.13673E-05   -0.15335E-06  2280   0.863E-03
   1 F= -.36329668E+03 E0= -.36329668E+03  d E =-.270849E-63
  in kB      -1.12344    -1.03645    -1.21781    -1.01743     0.08913     0.11383
  largest force 27.7 meV/Å
point 4
DAV:   8    -0.363297912293E+03   -0.59549E-06   -0.19997E-05  4965   0.218E-02
   1 F= -.36329791E+03 E0= -.36329791E+03  d E =-.296542E-61
  in kB      -1.16378    -1.00603    -1.39092    -1.29437     0.16613     0.05911
  largest force 26.4 meV/Å
point 5
DAV:  14    -0.363297998558E+03    0.23180E-06   -0.49599E-08  2160   0.144E-03
   1 F= -.36329800E+03 E0= -.36329800E+03  d E =-.685427E-60
  in kB      -1.12473    -0.90541    -1.37605    -1.34827     0.17923     0.03501
  largest force 13.8 meV/Å
point 6
DAV:  14    -0.363298011659E+03    0.13169E-08   -0.33340E-08  2160   0.106E-03
   1 F= -.36329801E+03 E0= -.36329801E+03  d E =-.245542E-59
  in kB      -1.13577    -0.90633    -1.37841    -1.36345     0.16909     0.02962
  largest force 18.1 meV/Å
point 7
DAV:  14    -0.363298035186E+03    0.12771E-06   -0.43343E-08  2160   0.175E-03
   1 F= -.36329804E+03 E0= -.36329804E+03  d E =-.307186E-59
  in kB      -1.12759    -0.89831    -1.38753    -1.35246     0.17329     0.03342
  largest force 10.6 meV/Å
point 8
DAV:  14    -0.363298072399E+03   -0.75874E-07   -0.82325E-08  2160   0.181E-03
   1 F= -.36329807E+03 E0= -.36329807E+03  d E =-.523820E-59
  in kB      -1.11673    -0.89133    -1.36566    -1.34819     0.17927     0.03050
  largest force 8.9 meV/Å
point 9
DAV:  14    -0.363298061491E+03    0.55748E-07   -0.48005E-08  2130   0.137E-03
   1 F= -.36329806E+03 E0= -.36329806E+03  d E =-.532590E-59
  in kB      -1.13097    -0.90150    -1.38121    -1.35759     0.17312     0.03603
  largest force 9.2 meV/Å
point 10
DAV:  14    -0.363298091757E+03   -0.27067E-08   -0.23371E-08  2160   0.910E-04
   1 F= -.36329809E+03 E0= -.36329809E+03  d E =-.440072E-59
  in kB      -1.12579    -0.89734    -1.38696    -1.35689     0.17578     0.03013
  largest force 4.8 meV/Å
point 11
DAV:  14    -0.363298091815E+03   -0.16735E-09   -0.55788E-10  2115   0.110E-04
   1 F= -.36329809E+03 E0= -.36329809E+03  d E =-.441959E-59
  in kB      -1.12751    -0.89906    -1.38874    -1.35692     0.17577     0.03021
  largest force 4.8 meV/Å
```

For ε₆ = −0.75%, the points were:

```
point 1
DAV:  16    -0.363297127900E+03   -0.11514E-05   -0.67625E-07  2280   0.446E-03
   1 F= -.36329713E+03 E0= -.36329713E+03  d E =-.540862E-67
  in kB      -1.09909    -1.48368    -0.72464     1.73752    -0.24127    -0.01691
  largest force 33.9 meV/Å
point 2
DAV:   8    -0.363297815107E+03   -0.41832E-06   -0.95795E-06  4065   0.148E-02
   1 F= -.36329782E+03 E0= -.36329782E+03  d E =-.744436E-62
  in kB      -1.23151    -1.46889    -1.02688     1.36825    -0.16804    -0.03198
  largest force 14.0 meV/Å
point 3
DAV:   8    -0.363297286035E+03    0.37362E-07   -0.20958E-05  5160   0.222E-02
   1 F= -.36329729E+03 E0= -.36329729E+03  d E =-.361230E-60
  in kB      -1.15353    -1.26515    -1.05798     1.15613    -0.09065    -0.07548
  largest force 18.4 meV/Å
point 4
DAV:   8    -0.363297890994E+03    0.67819E-06   -0.15342E-05  4605   0.176E-02
   1 F= -.36329789E+03 E0= -.36329789E+03  d E =-.820985E-60
  in kB      -1.13292    -1.34866    -0.93606     1.35328    -0.14829    -0.04304
  largest force 12.1 meV/Å
point 5
DAV:  14    -0.363297822668E+03    0.55879E-08   -0.63160E-08  2160   0.183E-03
   1 F= -.36329782E+03 E0= -.36329782E+03  d E =-.317604E-59
  in kB      -1.12507    -1.37447    -0.92280     1.38654    -0.16117    -0.03824
  largest force 17.2 meV/Å
point 6
DAV:  14    -0.363297931553E+03    0.24520E-08   -0.31128E-08  2160   0.102E-03
   1 F= -.36329793E+03 E0= -.36329793E+03  d E =-.240844E-58
  in kB      -1.13356    -1.37671    -0.92821     1.39001    -0.16663    -0.03597
  largest force 3.4 meV/Å
point 7
DAV:  14    -0.363297911938E+03    0.79512E-07   -0.34766E-08  2160   0.155E-03
   1 F= -.36329791E+03 E0= -.36329791E+03  d E =-.119991E-57
  in kB      -1.12699    -1.38173    -0.91740     1.38707    -0.16812    -0.04568
  largest force 7.8 meV/Å
point 8
DAV:  14    -0.363297937675E+03   -0.35143E-08   -0.30949E-08  2160   0.799E-04
   1 F= -.36329794E+03 E0= -.36329794E+03  d E =-.398676E-57
  in kB      -1.13084    -1.37971    -0.92546     1.38638    -0.17083    -0.04160
  largest force 3.5 meV/Å
point 9
DAV:  14    -0.363297934269E+03   -0.13752E-08   -0.19926E-08  2160   0.798E-04
   1 F= -.36329793E+03 E0= -.36329793E+03  d E =-.505593E-57
  in kB      -1.13228    -1.38772    -0.92936     1.39676    -0.16690    -0.03309
  largest force 3.3 meV/Å
point 10
DAV:  14    -0.363297934276E+03   -0.58935E-09   -0.41267E-10  2160   0.108E-04
   1 F= -.36329793E+03 E0= -.36329793E+03  d E =-.998558E-57
  in kB      -1.13179    -1.38721    -0.92882     1.39680    -0.16690    -0.03308
  largest force 3.2 meV/Å
```

Less the offset, the relaxed stress is -0.020 -0.042 0.006 -0.018 -0.003 0.136 GPa, and the opposite strain's -0.019 0.006 -0.040 0.017 0.003 -0.140. Half their difference is 0.000 -0.024 0.023 -0.017 -0.003 0.138 GPa. Doubled, that is 0.000 -0.049 0.046 -0.034 -0.006 0.275 GPa, against the whole strain's -0.003 -0.051 0.043 -0.035 -0.007 0.272. The difference has a part of 0.0026 GPa that is common to the three normal stresses, and at most 0.0034 GPa besides. The first is read as noise in the pressure, which any strain would have, and over a normal strain of 1% it is 0.26 GPa in a constant. The second holds noise as well as any curvature, and over the whole strain's smallest component, 1.5%, it is 0.22 GPa.

### The tensor

A least-squares fit of a tensor with the crystal's symmetry to all these stresses has 15 to spare. It leaves at most 0.24 GPa unexplained in a constant, and a standard deviation of 0.13 GPa. With the atoms relaxed it is, in GPa:

```
    50.4     22.5     22.4     -0.1      0.5     -0.2
    22.5     49.6     20.7      0.2     -1.1     -3.3
    22.4     20.7     47.9     -0.5      1.4      2.7
    -0.1      0.2     -0.5     15.8      3.7     -2.3
     0.5     -1.1      1.4      3.7     18.9     -0.4
    -0.2     -3.3      2.7     -2.3     -0.4     18.1
```

With the atoms clamped it is:

```
    58.2     27.6     29.1     -0.3      0.3      0.4
    27.6     60.8     23.8     -0.1     -2.8     -4.7
    29.1     23.8     60.6     -0.5      2.6      5.5
    -0.3     -0.1     -0.5     19.5      5.2     -3.3
     0.3     -2.8      2.6      5.2     23.7     -0.1
     0.4     -4.7      5.5     -3.3     -0.1     23.1
```

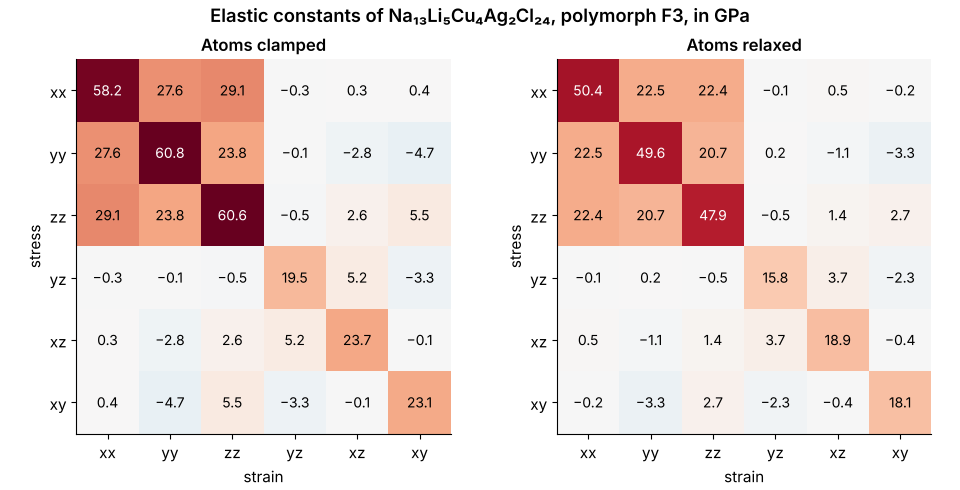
The elastic constants of polymorph F3 in GPa, with the atoms carried along by the strain (left) and after they relax (right). The atoms' own relaxation lowers the six diagonal constants by 13 to 21%.

The error bar of a constant is taken as the root of the summed squares of the fit's scatter, the change with the mesh and the change with the size of the strain, which is √(0.13² + 0.02² + 0.22²) = 0.26 GPa. A constant with an index of 1, 2 or 3 also has the noise in the pressure, which makes √(0.26² + 0.26²) = 0.36 GPa. It covers those alone, as far as the runs here test them. It leaves out the cutoff, the Fourier grids, the limit on forces, the stress left in the unstrained cell, the functional's error and the effect of temperature.

A crystal is mechanically stable if every strain costs energy, which needs all six eigenvalues to be positive in Kelvin's form, where each shear's row and column is multiplied by √2. They are 24.3, 25.7, 26.8, 39.6, 44.2 and 93.1 GPa. It is mechanically stable, since the tensor's least eigenvalue is 24.3 GPa, for a strain in the proportions ε₁ = −0.13, ε₂ = −0.84, ε₃ = 1, ε₄ = −0.17, ε₅ = −0.31, ε₆ = −1.02. This tests uniform strains only. The atoms relax within each strained cell's own size and symmetry, so an unstable vibration need not show.

### A polycrystal's moduli

The compliance is the tensor's inverse. In 1/TPa it is:

```
   27.87    -8.79    -9.24     0.03    -0.53     0.06
   -8.79    28.14    -8.48    -0.24     2.70     6.39
   -9.24    -8.48    29.31     0.67    -2.74    -6.04
    0.03    -0.24     0.67    67.36   -12.89     8.12
   -0.53     2.70    -2.74   -12.89    55.67     0.52
    0.06     6.39    -6.04     8.12     0.52    58.27
```

Voigt's bound gives every grain the same strain. With A = C₁₁ + C₂₂ + C₃₃ = 147.9, B = C₁₂ + C₁₃ + C₂₃ = 65.5 and D = C₄₄ + C₅₅ + C₆₆ = 52.9 GPa, the bulk modulus is (A + 2B)/9 = 31.0 GPa and the shear modulus (A − B + 3D)/15 = 16.1 GPa. Reuss's bound gives every grain the same stress. The same sums of the compliance are A′ = 85.32, B′ = -26.51 and D′ = 181.30 per TPa, so the bulk modulus is 1/(A′ + 2B′) = 30.9 GPa and the shear modulus 15/(4A′ − 4B′ + 3D′) = 15.1 GPa.

Hill's means of the two bounds are K = 31.0 GPa and G = 15.6 GPa. Young's modulus is then 9KG/(3K + G) = 40.1 GPa, and Poisson's ratio (3K − 2G)/(6K + 2G) = 0.284. The universal index of anisotropy comes from the ratios of the bounds, as 5 × 16.073/15.133 + 31.000/30.950 − 6 = 0.31, where an isotropic solid has 0.

Pugh's ratio K/G is 1.99. The larger it is, the more easily the crystal shears for its resistance to compression.

### How it depends on direction

Written with four indices, C_ijkl is the entry of Voigt's matrix, and S_ijkl is that of the compliance above, halved for each of its two pairs of indices that is a shear. Along a unit vector n, Young's modulus is 1/(S_ijkl n_i n_j n_k n_l), and the linear compressibility, by which a pressure shortens that direction, is S_ijkk n_i n_j. The shear modulus and Poisson's ratio also depend on a second direction at right angles, so the table has their ranges. The squares of the three sound speeds are the eigenvalues of C_ijkl n_j n_l over the density. The directions are those of the conventional cell.

| direction | Young's modulus (GPa) | linear compressibility (1/TPa) | shear modulus (GPa) | Poisson's ratio | sound speeds (km/s) |
| --- | --- | --- | --- | --- | --- |
| [1 0 0] | 35.9 | 9.84 | 17.1 to 18.0 | 0.32 to 0.33 | 2.51, 2.59, 4.21 |
| [0 1 0] | 35.5 | 10.88 | 13.9 to 18.7 | 0.26 to 0.36 | 2.24, 2.60, 4.19 |
| [0 0 1] | 34.1 | 11.65 | 13.8 to 19.6 | 0.23 to 0.37 | 2.24, 2.66, 4.11 |
| [1 1 0] | 36.2 | 10.60 | 13.8 to 20.4 | 0.19 to 0.43 | 2.21, 2.70, 4.23 |
| [1 −1 0] | 48.2 | 10.20 | 13.1 to 13.8 | 0.20 to 0.31 | 2.14, 2.22, 4.52 |
| [1 0 1] | 48.2 | 10.56 | 12.7 to 13.7 | 0.18 to 0.31 | 2.11, 2.21, 4.51 |
| [1 0 −1] | 37.4 | 11.06 | 13.3 to 19.9 | 0.17 to 0.42 | 2.17, 2.67, 4.25 |
| [0 1 1] | 36.9 | 11.41 | 12.2 to 19.8 | 0.14 to 0.44 | 2.07, 2.64, 4.21 |
| [0 1 −1] | 37.3 | 11.06 | 13.4 to 17.8 | 0.25 to 0.34 | 2.21, 2.55, 4.24 |
| [1 1 1] | 41.4 | 10.95 | 13.7 to 14.8 | 0.22 to 0.33 | 2.24, 2.30, 4.37 |
| [1 1 −1] | 53.1 | 10.98 | 12.3 to 13.2 | 0.20 to 0.22 | 2.08, 2.15, 4.58 |
| [1 −1 1] | 35.6 | 10.32 | 15.1 to 17.7 | 0.23 to 0.40 | 2.35, 2.54, 4.21 |
| [1 −1 −1] | 41.0 | 11.01 | 14.3 to 14.8 | 0.23 to 0.32 | 2.27, 2.31, 4.36 |

Over all directions, given as Cartesian unit vectors, Young's modulus runs from 32.5 GPa along (-0.26, 0.27, 0.93) to 53.1 GPa along (-0.58, -0.51, 0.63), and the linear compressibility runs from 9.74 per TPa along (0.96, -0.21, 0.17) to 11.69 per TPa along (-0.12, 0.24, 0.96). The shear modulus runs from 12.2 to 21.6 GPa, and Poisson's ratio from 0.14 to 0.46.

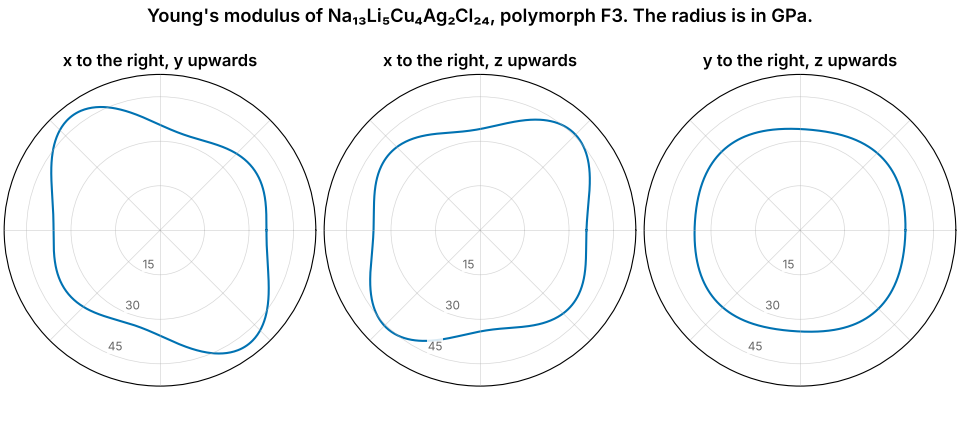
Young's modulus of polymorph F3 along each direction in the three Cartesian planes. An isotropic solid would give three equal circles. Over all directions, in these planes or not, it runs from 32.5 to 53.1 GPa.

### Sound and the Debye temperature

With the standard atomic masses, the cell's 1654.29 u in 964.41 Å³ make a density ρ of 2.848 g/cm³. In a polycrystal the longitudinal speed is √((K + 4G/3)/ρ) = 4.264 km/s and the transverse √(G/ρ) = 2.340 km/s. With these as v_l and v_t, Debye's mean speed is v = [(2/v_t³ + 1/v_l³)/3]^(−1/3) = 2.609 km/s. Averaging the single crystal's own 1/v³ over directions gives 2.595 km/s instead. With 48 atoms in the cell, Debye's wave number is k_D = (6π² N/V)^(1/3) = 1.4338 per Å, and the Debye temperature is ħ k_D v/k_B = 286 K. It governs the lattice's heat capacity at low temperatures, and ignores the optical branches.

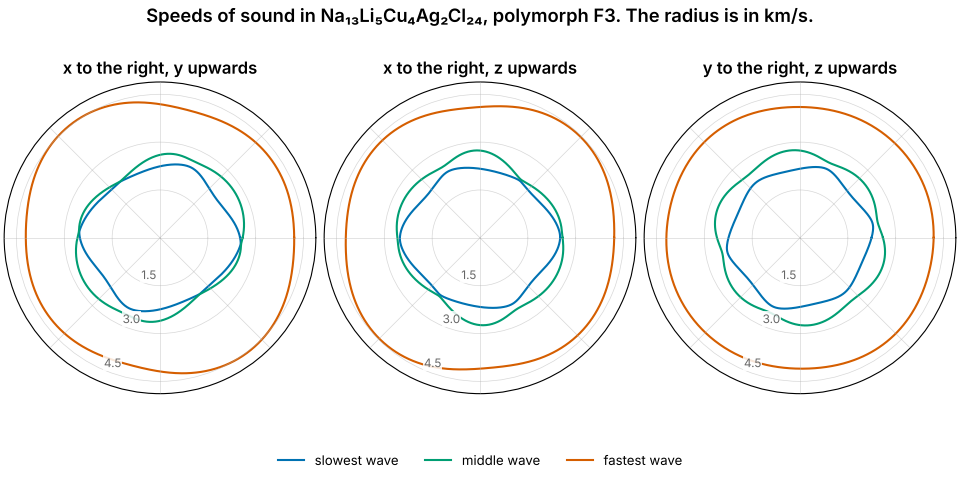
The phase speeds of the three sound waves of polymorph F3 along each direction in the three Cartesian planes. In these planes the slowest falls to 2.07 km/s, and the fastest reaches 4.52 km/s.

For error bars, the working above was repeated on 1,000 tensors. In each, every independent constant was shifted by a Gaussian draw with a standard deviation of 0.26 GPa. The noise in the pressure, 0.26 GPa, was drawn once for all the constants whose indices are both at most 3, and separately for each that has one such index. Half the range that holds the middle 68% of the results gives K = 31.0 ± 0.3 GPa, G = 15.6 ± 0.1 GPa, a Young's modulus of 40.1 ± 0.2 GPa, a Poisson's ratio of 0.284 ± 0.002, a longitudinal speed of 4.26 ± 0.01 km/s, a transverse speed of 2.34 ± 0.01 km/s and a Debye temperature of 286 ± 1 K. These leave out the uncertainty of Hill's mean itself, which the bounds put within ±0.0 GPa for K and ±0.5 GPa for G.

### Films

A film that is held to a substrate has an equal strain e in its plane and no stress on its faces. Its energy per volume is M e², where M is the plane's biaxial modulus, and its strain along the normal is proportional to e. The tensor gives these for the low-index planes:

| plane | biaxial modulus (GPa) | normal strain over e | energy at a misfit of 2% (meV/atom) |
| --- | --- | --- | --- |
| (1 0 0) | 49.4 | -0.89 | 2.5 |
| (0 1 0) | 52.4 | -0.88 | 2.6 |
| (0 0 1) | 53.0 | -0.90 | 2.7 |
| (1 1 0) | 55.1 | -0.81 | 2.8 |
| (1 0 1) | 60.1 | -0.68 | 3.0 |
| (1 0 −1) | 57.5 | -0.77 | 2.9 |
| (1 −1 0) | 59.0 | -0.69 | 3.0 |
| (0 1 1) | 56.2 | -0.82 | 2.8 |
| (0 1 −1) | 54.1 | -0.85 | 2.7 |
| (1 1 1) | 58.3 | -0.74 | 2.9 |
| (1 1 −1) | 68.6 | -0.54 | 3.4 |
| (1 −1 1) | 50.9 | -0.89 | 2.6 |
| (1 −1 −1) | 58.2 | -0.75 | 2.9 |

### How far to trust it

These are the constants of a perfect crystal at 0 K without vibrations. Warming usually softens a crystal, and pores soften a polycrystal much more. No error bar here covers the functional's own error. The cell has no centre of inversion, so a strain may polarise it. These constants are at zero electric field, and the sound speeds leave out the stiffening that such a polarisation would bring.

## Compression and biaxial strain of Na13Li5Cu4Ag2Cl24, polymorph F3

The elastic constants hold for small strains. These calculations go further, to see how the crystal stiffens under pressure, which of its bonds give way, and what it would cost to hold it to a substrate. They also follow its gap.

The values are for this polymorph's structure F3-3.

### The set-up

The settings and the unstrained structure are those of the elastic constants: VASP with plane waves up to 600 eV and r²SCAN+rVV10, in a cell of 48 atoms with a 2×2×2 k-mesh. There is no spin polarisation or spin–orbit coupling. Normal stresses first have the finite basis's offset taken off, which the strained cells put at 0.132 GPa, with tension positive, times the unstrained volume over the cell's own. The unstrained cell keeps a stress of -0.015 -0.016 -0.017 0.000 0.001 -0.001 GPa, with tension positive and in the order xx, yy, zz, yz, xz, xy. All pressures, stresses and energies here are counted from the unstrained cell's. A gap is the least over the k-mesh and the two k-points at which an earlier k-mesh had its band edges, so an edge that moved elsewhere, or to another k-point that was equivalent before the strain, would be missed. The k-points are in the calculated cell's reciprocal vectors. A relaxation starts from a guess in the open learned potential PET-OMat, as far as that stays near the start, and DFT takes it to forces under 10 meV/Å, or 20 after eight points. One that doesn't get there may end by repeating its best geometry. For each point the listings have VASP's last cycle, its energy in eV and its stress, and then the largest force. The stress is in kbar, in the order xx, yy, zz, xy, yz, zx, and is positive in compression, so a tenth of the mean of the first three is a pressure in GPa. The unstrained cell's last point was:

```
DAV:  14    -0.363301136087E+03   -0.30559E-09   -0.49887E-10  2130   0.121E-04
   1 F= -.36330114E+03 E0= -.36330114E+03  d E =-.253373E-57
  in kB      -1.17463    -1.16449    -1.15896     0.01366     0.00475    -0.00706
```

The levels, in eV, are:

```
on the mesh  k = 0.0000 0.5000 0.0000  highest filled 2.7739  lowest empty 5.5167
on the mesh  k = 0.0000 0.0000 0.0000  highest filled 2.7328  lowest empty 5.1048
at an edge   k = 0.0000 0.3333 0.0000  highest filled 2.7665  lowest empty 5.3740
at an edge   k = 0.0000 0.0000 0.0000  highest filled 2.7328  lowest empty 5.1048
```

The gap is 5.1048 − 2.7739 = 2.3309 eV.

### Under pressure

At each pressure the cell and the atoms relax to the least enthalpy, E + PV. The cell keeps its atoms and whatever symmetry it has, so a transition that needs a larger or less symmetric one would not show. Space groups are those found within 0.01 Å.

At a target of 1.00 GPa the points were:

```
point 1
DAV:  14    -0.363221941354E+03   -0.20907E-05   -0.15878E-06  2520   0.894E-03
   1 F= -.36322194E+03 E0= -.36322194E+03  d E =-.426941E-14
  in kB       8.16987     8.25313     8.25522     0.00455     0.05824    -0.01142
  largest force 16.5 meV/Å
point 2
DAV:  10    -0.363212814043E+03   -0.21033E-05   -0.10296E-06  2385   0.620E-03
   1 F= -.36321281E+03 E0= -.36321281E+03  d E =-.161255E-13
  in kB       8.75067     8.75198     8.78519     0.02099     0.01098     0.00099
  largest force 22.9 meV/Å
point 3
DAV:   8    -0.363210669760E+03   -0.10250E-05   -0.30052E-06  2640   0.104E-02
   1 F= -.36321067E+03 E0= -.36321067E+03  d E =-.184190E-12
  in kB       8.90782     8.89187     8.90421     0.02970    -0.00006    -0.00098
  largest force 12.1 meV/Å
point 4
DAV:   8    -0.363212366128E+03    0.23429E-05   -0.22325E-06  2535   0.852E-03
   1 F= -.36321237E+03 E0= -.36321237E+03  d E =-.624575E-12
  in kB       8.77210     8.71567     8.70419     0.02897    -0.00804    -0.02597
  largest force 23.2 meV/Å
point 5
DAV:   7    -0.363212830131E+03   -0.13742E-05   -0.21821E-05  4800   0.206E-02
   1 F= -.36321283E+03 E0= -.36321283E+03  d E =-.423134E-12
  in kB       8.72306     8.74175     8.69666     0.00524     0.00310    -0.00364
  largest force 8.8 meV/Å
```

The last point's cell, positions and forces are:

```
  volume of cell :      935.93
      direct lattice vectors                 reciprocal lattice vectors
    -9.341882118  0.003622035 -0.001780040    -0.107044841  0.000013314  0.000186907
     0.001245629 10.054366205 -0.002834210     0.000041341  0.099455160 -0.014588765
    -0.017579670 -1.461592765 -9.964083174     0.000019111 -0.000028292 -0.100356347

 POSITION                                       TOTAL-FORCE (eV/Angst)
 -----------------------------------------------------------------------------------
     -7.89205      3.12064     -0.62586         0.003291     -0.000039     -0.004168
     -1.66358      0.81769     -0.90086        -0.000168      0.000896     -0.000157
     -1.66997      4.25895     -2.20159         0.001707      0.000918     -0.008560
     -7.94262      7.01922     -5.64029        -0.001456     -0.002154      0.003464
     -4.84877      5.66978     -3.56015        -0.003487     -0.006230     -0.001235
     -1.68606      5.05587     -5.82319         0.000079     -0.000087      0.001395
     -1.65771      2.17461     -8.36312         0.000297      0.000269      0.000897
     -7.89196      0.10557     -2.87343        -0.000386      0.000235      0.000535
     -1.69308      7.91992     -3.38945         0.000272      0.000319      0.000429
     -4.74758      6.58031     -7.57276         0.000574      0.000670     -0.000233
     -4.76525      4.99352     -0.00871        -0.000560      0.000922     -0.000149
     -4.76699      2.15402     -2.50459        -0.000100      0.000304      0.000353
     -4.74915     -0.67441     -5.00621        -0.000192      0.000374      0.000663
     -4.88674      3.07220     -6.21055         0.000198     -0.000276     -0.000082
     -7.92792      3.63260     -4.19329        -0.000069      0.000368     -0.000374
     -7.97519      0.67979     -6.71765        -0.000551      0.001023      0.000259
     -1.66008      5.79999     -9.57751        -0.000965      0.001610      0.000777
     -7.90425      6.59759     -1.73371        -0.000258      0.001215      0.000094
     -3.43709      7.87509     -9.73016        -0.000653     -0.000348     -0.000744
     -3.10776      2.89798     -0.53856         0.000081      0.000685      0.000535
     -3.18610      6.35511     -1.78882        -0.000605      0.000288     -0.000644
     -2.90005      0.28458     -3.19794        -0.000008      0.000258      0.000719
     -3.28978      3.80647     -4.09418         0.000740     -0.000891     -0.000304
     -2.95510      7.47618     -5.76569         0.000089      0.000666      0.000181
     -3.42289      0.83212     -6.79752        -0.000463      0.000476     -0.000091
     -3.23941      4.35823     -7.93583         0.000055      0.000530      0.000203
     -6.20299      5.33905     -5.54909         0.001088     -0.000658      0.000416
     -6.39763      8.59347     -7.01572        -0.001355      0.000721      0.000872
     -6.68386      2.44206     -8.28402        -0.000099     -0.000021      0.000427
     -6.33690      5.76374     -9.59409        -0.000344      0.000088     -0.000518
     -6.54762      1.09895     -0.71037        -0.000675      0.002049      0.000834
     -6.35230      4.38667     -2.07531         0.000335      0.000055      0.000220
     -6.01569      8.04821     -3.07640        -0.000789      0.000117      0.000194
     -6.36100      1.48585     -4.60217        -0.000121     -0.000006      0.000985
     -0.12277      2.28360     -2.29481        -0.000188      0.000149      0.000257
     -0.10578      5.76185     -3.76795        -0.000396     -0.001094      0.000844
     -9.19812      9.05672     -5.02017         0.000469     -0.000303      0.000493
     -0.39475      2.60708     -5.97675        -0.000332      0.001069      0.000149
     -9.15595      6.02087     -7.50304         0.001020      0.000366      0.000833
     -0.51696     -0.27977     -8.53388        -0.000071      0.000101      0.000631
     -0.12695      5.00498     -0.15095         0.000159      0.000451      0.000476
     -0.17730      8.75100     -1.28089        -0.000565     -0.000088      0.000588
     -1.73565      1.40075     -4.70329         0.000311     -0.000523     -0.000518
     -1.65142     -0.71111     -6.48095         0.000266     -0.000112     -0.000854
     -7.91326      4.33524     -8.32980        -0.000178      0.000601     -0.000440
     -4.73321      8.27653     -1.23579         0.000351      0.000288      0.000112
     -4.80130     -0.02804     -8.80398         0.003848     -0.004653      0.002266
     -7.95118      7.95751     -9.14293        -0.000193     -0.000598     -0.002032
 -----------------------------------------------------------------------------------
    total drift:                               -0.018696     -0.033533     -0.018363
```

The levels, in eV, are:

```
on the mesh  k = 0.0000 0.5000 0.0000  highest filled 3.0082  lowest empty 5.8183
on the mesh  k = 0.0000 0.0000 0.0000  highest filled 2.9538  lowest empty 5.4028
at an edge   k = 0.0000 0.3333 0.0000  highest filled 2.9989  lowest empty 5.6748
at an edge   k = 0.0000 0.0000 0.0000  highest filled 2.9538  lowest empty 5.4028
```

The gap is 5.4028 − 3.0082 = 2.3946 eV.

At a target of 2.00 GPa the points were:

```
point 1
DAV:  14    -0.363015667207E+03   -0.46485E-06   -0.17328E-06  2595   0.788E-03
   1 F= -.36301567E+03 E0= -.36301567E+03  d E =-.293804E-11
  in kB      17.62385    17.82467    17.73204     0.01501     0.06242    -0.00072
  largest force 24.5 meV/Å
point 2
DAV:  10    -0.362987935084E+03   -0.12414E-05   -0.71829E-06  3420   0.135E-02
   1 F= -.36298794E+03 E0= -.36298794E+03  d E =-.475277E-25
  in kB      18.76102    18.70090    18.74142    -0.00780     0.04739    -0.03666
  largest force 19.4 meV/Å
point 3
DAV:  10    -0.362982432819E+03   -0.13034E-05   -0.22641E-06  2250   0.807E-03
   1 F= -.36298243E+03 E0= -.36298243E+03  d E =-.451550E-25
  in kB      18.86586    18.88860    18.89064     0.01581     0.01020    -0.00405
  largest force 22.2 meV/Å
point 4
DAV:  10    -0.362987047258E+03    0.78486E-07   -0.13721E-06  2145   0.814E-03
   1 F= -.36298705E+03 E0= -.36298705E+03  d E =-.205716E-23
  in kB      18.68468    18.70423    18.69912     0.02312     0.00308     0.00692
  largest force 30.2 meV/Å
point 5
DAV:  10    -0.362989776931E+03    0.14827E-06   -0.10287E-06  2160   0.640E-03
   1 F= -.36298978E+03 E0= -.36298978E+03  d E =-.532191E-23
  in kB      18.61824    18.63265    18.62408     0.01152     0.01144    -0.00152
  largest force 19.2 meV/Å
point 6
DAV:   8    -0.362987513001E+03   -0.13151E-05   -0.34733E-06  2805   0.864E-03
   1 F= -.36298751E+03 E0= -.36298751E+03  d E =-.319499E-23
  in kB      18.66659    18.69272    18.68015     0.01219     0.00595    -0.00823
  largest force 18.6 meV/Å
point 7
DAV:   8    -0.362985855295E+03   -0.64966E-06   -0.46073E-06  3135   0.118E-02
   1 F= -.36298586E+03 E0= -.36298586E+03  d E =-.269966E-23
  in kB      18.75179    18.75451    18.77063     0.01598     0.00663    -0.01076
  largest force 22.4 meV/Å
point 8
DAV:   8    -0.362987220558E+03    0.43213E-06   -0.31000E-06  2865   0.105E-02
   1 F= -.36298722E+03 E0= -.36298722E+03  d E =-.649084E-23
  in kB      18.74318    18.74859    18.74628     0.00498     0.00532    -0.02082
  largest force 12.4 meV/Å
point 9
DAV:   7    -0.362988031967E+03    0.10990E-05   -0.43855E-06  3090   0.114E-02
   1 F= -.36298803E+03 E0= -.36298803E+03  d E =-.796886E-23
  in kB      18.68790    18.69181    18.70237     0.02870     0.00320    -0.00557
  largest force 9.9 meV/Å
```

The last point's cell, positions and forces are:

```
  volume of cell :      911.81
      direct lattice vectors                 reciprocal lattice vectors
    -9.266077724  0.005947187 -0.002721071    -0.107920596 -0.000013960  0.000199761
    -0.001298702  9.967368611 -0.005078956     0.000068705  0.100319900 -0.014701758
    -0.018085532 -1.446688423 -9.871804438     0.000029712 -0.000051610 -0.101291094

 POSITION                                       TOTAL-FORCE (eV/Angst)
 -----------------------------------------------------------------------------------
     -7.83160      3.09048     -0.61586         0.000204     -0.000393      0.000464
     -1.66000      0.80544     -0.89061         0.001495      0.008736      0.003945
     -1.65018      4.23129     -2.17716         0.000103     -0.000286     -0.000169
     -7.88439      6.96935     -5.56595        -0.004023      0.003537      0.008217
     -4.80303      5.63082     -3.54166         0.000244     -0.000038     -0.000089
     -1.67475      5.00972     -5.77254         0.000129     -0.000548      0.001149
     -1.63808      2.16050     -8.28344         0.001106     -0.000964      0.000185
     -7.82936      0.10676     -2.84908         0.001793      0.001185     -0.000339
     -1.68364      7.85720     -3.36157         0.001376     -0.000530     -0.000422
     -4.71145      6.52542     -7.50786         0.000689     -0.001098      0.000631
     -4.72444      4.94603     -0.01887         0.000371     -0.001233     -0.000153
     -4.73117      2.13684     -2.48569         0.000822      0.000180     -0.000942
     -4.70228     -0.66376     -4.95414         0.000111     -0.000686      0.001178
     -4.85726      3.04716     -6.16116         0.003276     -0.000704     -0.003233
     -7.86333      3.60244     -4.15469        -0.002442     -0.000002      0.001549
     -7.91057      0.67646     -6.65933         0.001499      0.001466     -0.001984
     -1.64964      5.75547     -9.48168        -0.000582     -0.000259     -0.000775
     -7.84641      6.54207     -1.71781        -0.000547      0.001354     -0.001224
     -3.40619      7.81764     -9.62296         0.000257     -0.001627     -0.000367
     -3.07953      2.87509     -0.53495        -0.000534     -0.000111      0.000340
     -3.15944      6.30164     -1.77851        -0.000312     -0.000372      0.000425
     -2.88709      0.27499     -3.14667        -0.000795     -0.000509      0.000607
     -3.25708      3.76126     -4.06228         0.000054     -0.000722     -0.000446
     -2.94270      7.39895     -5.70717        -0.000690     -0.000781     -0.000237
     -3.38243      0.84160     -6.71452         0.000025     -0.000156     -0.000928
     -3.21669      4.31939     -7.86586        -0.000563     -0.001300      0.000375
     -6.16135      5.28814     -5.51359         0.000680     -0.001067     -0.001239
     -6.34590      8.52120     -6.94012         0.000025     -0.000921      0.000099
     -6.62569      2.40652     -8.22135        -0.000705     -0.001240      0.000266
     -6.28353      5.70703     -9.50790         0.000037     -0.001063     -0.000454
     -6.48776      1.08119     -0.71954        -0.000047      0.000092     -0.000491
     -6.30217      4.34956     -2.06461         0.000608     -0.000660     -0.000397
     -5.98330      7.96973     -3.06916        -0.000027     -0.000468     -0.001061
     -6.30980      1.47291     -4.56597        -0.000966     -0.002200      0.000946
     -0.12825      2.26122     -2.28370        -0.000438     -0.000162     -0.000111
     -0.10796      5.71487     -3.73412         0.000059     -0.001652     -0.000371
     -9.12793      8.98997     -4.97113         0.000069     -0.002184     -0.000106
     -0.37346      2.60139     -5.93503         0.000331     -0.000244     -0.000292
     -9.09434      5.99488     -7.42660         0.000556     -0.001019     -0.001268
     -0.50548     -0.26833     -8.47422        -0.000385     -0.002046     -0.000011
     -0.13041      4.96278     -0.15240         0.000125     -0.000490      0.000064
     -0.18508      8.67406     -1.27464        -0.000895     -0.001974      0.000960
     -1.73674      1.41971     -4.65100         0.000416      0.000020      0.000088
     -1.63610     -0.72422     -6.44100         0.000083      0.000781     -0.001084
     -7.85744      4.29876     -8.23475        -0.000324      0.000071      0.000341
     -4.69485      8.21251     -1.23361        -0.000234      0.001601     -0.001511
     -4.77127     -0.00895     -8.70624         0.005159      0.005743     -0.006230
     -7.87724      7.88462     -9.06753        -0.007193      0.004942      0.004101
 -----------------------------------------------------------------------------------
    total drift:                               -0.003044      0.035168      0.036271
```

The levels, in eV, are:

```
on the mesh  k = 0.0000 0.5000 0.0000  highest filled 3.2236  lowest empty 6.0886
on the mesh  k = 0.0000 0.0000 0.0000  highest filled 3.1536  lowest empty 5.6707
at an edge   k = 0.0000 0.3333 0.0000  highest filled 3.2124  lowest empty 5.9444
at an edge   k = 0.0000 0.0000 0.0000  highest filled 3.1534  lowest empty 5.6707
```

The gap is 5.6707 − 3.2236 = 2.4471 eV.

At a target of 4.00 GPa the points were:

```
point 1
DAV:  14    -0.362325981337E+03   -0.61694E-06   -0.10787E-06  2460   0.598E-03
   1 F= -.36232598E+03 E0= -.36232598E+03  d E =-.440797E-27
  in kB      36.82061    36.97995    36.85426     0.09558     0.05703    -0.05663
  largest force 33.8 meV/Å
point 2
DAV:  12    -0.362237887343E+03   -0.22245E-05   -0.23446E-06  2400   0.925E-03
   1 F= -.36223789E+03 E0= -.36223789E+03  d E =-.118399E-23
  in kB      38.69349    38.69328    38.68171     0.01791     0.04968    -0.01663
  largest force 34.9 meV/Å
point 3
DAV:  10    -0.362211947553E+03   -0.13027E-05   -0.39213E-06  2925   0.136E-02
   1 F= -.36221195E+03 E0= -.36221195E+03  d E =-.359852E-22
  in kB      39.00505    39.04995    39.18381     0.02181    -0.05356    -0.00803
  largest force 34.0 meV/Å
point 4
DAV:  10    -0.362239088530E+03    0.59461E-06   -0.32950E-06  2520   0.117E-02
   1 F= -.36223909E+03 E0= -.36223909E+03  d E =-.286999E-21
  in kB      38.62885    38.66708    38.61303     0.02874     0.01478    -0.00805
  largest force 13.5 meV/Å
point 5
DAV:   8    -0.362240174266E+03    0.18588E-05   -0.44366E-06  2925   0.113E-02
   1 F= -.36224017E+03 E0= -.36224017E+03  d E =-.282339E-20
  in kB      38.53641    38.60619    38.59816     0.02179    -0.00408    -0.02226
  largest force 17.2 meV/Å
point 6
DAV:   7    -0.362238917738E+03   -0.15247E-05   -0.56959E-06  3300   0.123E-02
   1 F= -.36223892E+03 E0= -.36223892E+03  d E =-.692177E-20
  in kB      38.62939    38.64241    38.66601     0.00391     0.01896    -0.00273
  largest force 9.6 meV/Å
```

The last point's cell, positions and forces are:

```
  volume of cell :      871.32
      direct lattice vectors                 reciprocal lattice vectors
    -9.134041275  0.008077770 -0.001047581    -0.109480622 -0.000040770  0.000183486
    -0.003668106  9.818810238 -0.006963499     0.000091770  0.101834787 -0.014919179
    -0.015750836 -1.423167124 -9.714299277     0.000011741 -0.000072994 -0.102930358

 POSITION                                       TOTAL-FORCE (eV/Angst)
 -----------------------------------------------------------------------------------
     -7.72911      3.02204     -0.57947         0.000659      0.005040     -0.004778
     -1.63808      0.78861     -0.88718        -0.003629     -0.008713      0.001754
     -1.60739      4.18487     -2.12651        -0.002627      0.000360     -0.004033
     -7.76405      6.89196     -5.42121        -0.000618     -0.005712      0.000273
     -4.73865      5.57506     -3.50415         0.000765      0.003051      0.000341
     -1.64353      4.92609     -5.68859        -0.000339      0.000442      0.000221
     -1.61947      2.13671     -8.14756         0.003404     -0.000050     -0.000688
     -7.72296      0.09616     -2.82203        -0.000187      0.000318      0.000149
     -1.66629      7.73838     -3.31512        -0.000152     -0.001231      0.000811
     -4.64425      6.43374     -7.40215        -0.001977     -0.000691      0.000110
     -4.65510      4.86306     -0.02636         0.001242     -0.000439     -0.000049
     -4.67026      2.10357     -2.44803         0.000512      0.000033     -0.000009
     -4.61883     -0.65209     -4.85856         0.000058      0.000563     -0.001113
     -4.79298      2.99332     -6.08224         0.000019      0.000880      0.003331
     -7.74023      3.54709     -4.09898        -0.001299      0.000187     -0.001660
     -7.80826      0.65980     -6.56109        -0.000072      0.000376      0.000285
     -1.62233      5.68086     -9.32819         0.000798      0.000239      0.000696
     -7.73526      6.43940     -1.67886        -0.000317      0.000599     -0.000701
     -3.34281      7.72265     -9.43542        -0.000494     -0.000726      0.000121
     -3.02684      2.83665     -0.53446        -0.000000     -0.000562     -0.000026
     -3.11750      6.21019     -1.75498         0.000594     -0.000122      0.000944
     -2.86329      0.25406     -3.05559         0.000171      0.000155     -0.000127
     -3.19981      3.68932     -4.00246         0.000883     -0.000250      0.000636
     -2.92662      7.25351     -5.60002         0.000424      0.000212     -0.000159
     -3.29537      0.84449     -6.56077         0.000284      0.000277     -0.000291
     -3.17187      4.25642     -7.74561         0.000501     -0.000200      0.000336
     -6.08272      5.19704     -5.45513         0.000969      0.000117      0.000021
     -6.24777      8.39866     -6.80581         0.000180      0.000027     -0.000200
     -6.52555      2.34496     -8.10581         0.000694      0.000133      0.000950
     -6.18698      5.60710     -9.35509         0.000241      0.000326      0.000712
     -6.37949      1.03963     -0.73032        -0.000716      0.001142      0.001155
     -6.21438      4.27817     -2.03982         0.000991      0.000531     -0.001225
     -5.92665      7.82981     -3.05290        -0.000037      0.000006      0.000150
     -6.21700      1.44414     -4.50452        -0.000026      0.000434     -0.000279
     -0.13158      2.22202     -2.26966        -0.000523      0.000300     -0.000628
     -0.10536      5.62764     -3.67108         0.000420      0.000533     -0.000179
     -9.02239      8.87145     -4.89623        -0.000292      0.000348      0.000123
     -0.33526      2.58790     -5.86728        -0.000174      0.000430     -0.000477
     -8.98173      5.95991     -7.28866         0.000481     -0.000146      0.001443
     -0.48241     -0.24176     -8.38803        -0.000907     -0.001281     -0.000371
     -0.13263      4.88769     -0.14603         0.000429     -0.000494      0.000786
     -0.18905      8.54110     -1.26619         0.000371      0.000358      0.000597
     -1.75131      1.52725     -4.50887         0.000528      0.001999      0.002218
     -1.61598     -0.80798     -6.42783         0.000201     -0.002011     -0.000980
     -7.75792      4.23737     -8.04779         0.000576      0.000186     -0.001005
     -4.62997      8.11490     -1.22315         0.000143      0.000088     -0.000219
     -4.70289      0.03605     -8.53950        -0.001551      0.001348      0.000118
     -7.74789      7.76291     -8.92305        -0.000598      0.001587      0.000917
 -----------------------------------------------------------------------------------
    total drift:                               -0.000648     -0.005504      0.009730
```

The levels, in eV, are:

```
on the mesh  k = 0.0000 0.5000 0.0000  highest filled 3.6389  lowest empty 6.5935
on the mesh  k = 0.0000 0.0000 0.0000  highest filled 3.5238  lowest empty 6.1576
at an edge   k = 0.0000 0.3333 0.0000  highest filled 3.6239  lowest empty 6.4397
at an edge   k = 0.0000 0.0000 0.0000  highest filled 3.5237  lowest empty 6.1576
```

The gap is 6.1576 − 3.6389 = 2.5187 eV.

Together, the points are:

| pressure (GPa) | volume (Å³/atom) | energy (meV/atom) | a, b, c (Å) | space group | gap (eV) | Ag–Cl (Å) | Cu–Cl (Å) | Li–Cl (Å) | Na–Cl (Å) |
| --- | --- | --- | --- | --- | --- | --- | --- | --- | --- |
| 0.000 | 20.092 | 0.00 | 9.4275, 10.1572, 10.1795 | P1 | 2.331 | 2.7353 | 2.3572 | 2.5803 | 2.7543 |
| 0.993 | 19.499 | 1.84 | 9.3419, 10.0544, 10.0707 | P1 | 2.395 | 2.7163 | 2.3497 | 2.5560 | 2.7249 |
| 1.994 | 18.996 | 6.52 | 9.2661, 9.9674, 9.9773 | P1 | 2.447 | 2.6998 | 2.3440 | 2.5345 | 2.6997 |
| 3.995 | 18.153 | 22.13 | 9.1340, 9.8188, 9.8180 | P1 | 2.519 | 2.6725 | 2.3374 | 2.4986 | 2.6569 |

By 4.00 GPa the crystal's lengths have changed by -3.33% on average, and its mean bond lengths by -2.30% for Ag–Cl, -0.84% for Cu–Cl, -3.17% for Li–Cl and -3.54% for Na–Cl. The columns of bonds follow the same pairs of atoms at every pressure, those that at rest are within 1.2 times an atom's nearest distance and under 1 Å longer than the sum of the covalent radii, or else under 1.1 times that sum, counting only a cation's distances to anions.

The Birch–Murnaghan equation of third order is P = (3K/2)(x⁷ − x⁵)[1 + (3/4)(K′ − 4)(x² − 1)], with x = (V₀/V)^(1/3). With V₀ held at 20.092 Å³/atom, a fit to 4 points gives K = 31.1 ± 0.3 GPa and K′ = 4.60 ± 0.19, where the error bars are the standard errors of the fit. It returns the pressures 0.000 1.000 1.988 3.996 GPa, and misses none by more than 0.007. A single crystal under pressure has the same stress everywhere, so K should equal Reuss's bound from the elastic tensor, which is 30.9 GPa.

The parabola through the three points nearest to zero pressure gives the gap a slope of +70.0 ± 0.4 meV/GPa. Against the logarithm of the volume the slope, which is the gap's deformation potential, is -2.19 ± 0.13 eV. The error bar is the largest change as further points join the fit.

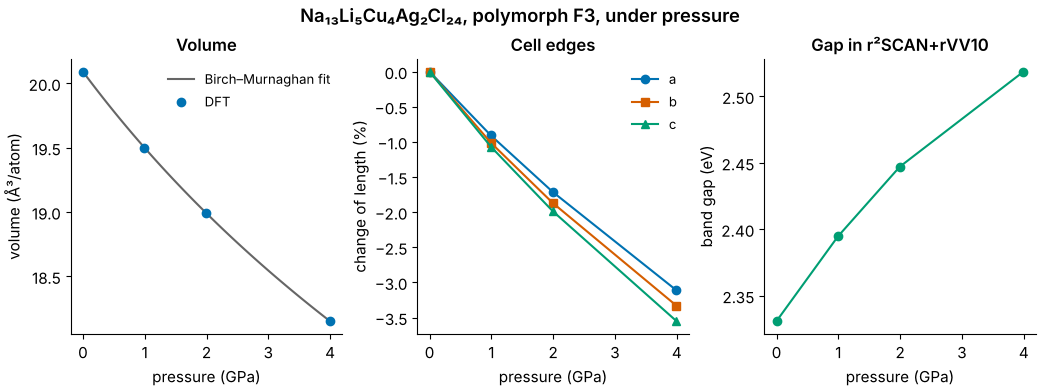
The volume of polymorph F3 against pressure (left), and the change in its cell's edges (middle) and its gap in DFT (right). That is the conventional P1 cell of these runs, whose a, b and c at rest are 9.43, 10.16 and 10.18 Å. At 4.00 GPa the volume is 9.7% smaller than at rest.

### As a strained film

The (0 0 1) planes are the lattice's most widely spaced, with the normal (0.00, 0.00, 1.00), and are the one orientation tried for a film. That plane is stretched or squeezed equally in all directions, as a substrate would hold it, with a positive misfit for a stretch, while the atoms, the thickness and the tilt of the cell's third axis relax. The cell is bulk crystal, with no surface or interface.

At a misfit of -2.0% the points were:

```
point 1
DAV:  16    -0.363162171564E+03   -0.13834E-05   -0.68083E-07  2250   0.429E-03
   1 F= -.36316217E+03 E0= -.36316217E+03  d E =-.654292E-12
  in kB       9.27743     9.82489    -2.27413    -1.56836    -0.08228    -0.04613
  largest force 19.5 meV/Å
point 2
DAV:  10    -0.363164829132E+03   -0.88198E-06   -0.59499E-06  3210   0.174E-02
   1 F= -.36316483E+03 E0= -.36316483E+03  d E =-.884753E-79
  in kB       9.91392    10.57512    -1.13252    -1.72142     0.02622    -0.00585
  largest force 24.4 meV/Å
point 3
DAV:   8    -0.363165118062E+03   -0.35073E-06   -0.36229E-06  2865   0.113E-02
   1 F= -.36316512E+03 E0= -.36316512E+03  d E =-.228932E-78
  in kB      10.02642    10.74911    -0.95960    -1.76340     0.03202    -0.02266
  largest force 15.0 meV/Å
point 4
DAV:  10    -0.363165286041E+03    0.56783E-06   -0.19680E-06  2280   0.699E-03
   1 F= -.36316529E+03 E0= -.36316529E+03  d E =-.349857E-78
  in kB       9.81799    10.48866    -1.22987    -1.69636    -0.00858    -0.00144
  largest force 13.4 meV/Å
point 5
DAV:   8    -0.363165452638E+03   -0.97829E-06   -0.25497E-06  2850   0.110E-02
   1 F= -.36316545E+03 E0= -.36316545E+03  d E =-.662934E-79
  in kB       9.77898    10.48486    -1.32484    -1.73018    -0.01381     0.00412
  largest force 14.4 meV/Å
point 6
DAV:   9    -0.363164014439E+03    0.12763E-05   -0.80611E-06  3840   0.200E-02
   1 F= -.36316401E+03 E0= -.36316401E+03  d E =-.344505E-80
  in kB       9.81226    10.69610    -1.29437    -1.79981    -0.01553    -0.04894
  largest force 30.2 meV/Å
point 7
DAV:  10    -0.363165491277E+03    0.18002E-05   -0.17886E-06  2445   0.783E-03
   1 F= -.36316549E+03 E0= -.36316549E+03  d E =-.791305E-79
  in kB       9.84989    10.61126    -1.19229    -1.76390     0.01855    -0.01558
  largest force 19.4 meV/Å
point 8
DAV:   7    -0.363165400830E+03   -0.94589E-06   -0.17156E-05  4380   0.177E-02
   1 F= -.36316540E+03 E0= -.36316540E+03  d E =-.499898E-79
  in kB       9.92118    10.75183    -1.11643    -1.78216     0.01997    -0.03899
  largest force 9.9 meV/Å
```

The last point's cell, positions and forces are:

```
  volume of cell :      943.61
      direct lattice vectors                 reciprocal lattice vectors
    -9.238970428  0.000979202  0.014411112    -0.108237171  0.000043858 -0.000004551
     0.004033365  9.954086123  0.002346356    -0.000011530  0.100464613 -0.014218100
    -0.000157011 -1.452148911-10.260835054    -0.000152019  0.000023035 -0.097461213

 POSITION                                       TOTAL-FORCE (eV/Angst)
 -----------------------------------------------------------------------------------
     -7.80735      3.08421     -0.67144         0.008613     -0.003335      0.003476
     -1.65337      0.80269     -0.93443         0.005076     -0.000269     -0.000956
     -1.65413      4.22536     -2.28031        -0.004362     -0.001752      0.001739
     -7.85214      6.95518     -5.82878        -0.003237     -0.000306     -0.001997
     -4.78513      5.61632     -3.63412         0.000544      0.005537      0.003746
     -1.65322      4.99867     -5.98697         0.000759      0.000027     -0.002805
     -1.60912      2.13923     -8.59959        -0.001036      0.002384     -0.000697
     -7.79903      0.10796     -2.94198         0.000260     -0.004295     -0.000478
     -1.67127      7.83970     -3.49333        -0.001886     -0.000674      0.002744
     -4.68630      6.50091     -7.79097        -0.000794      0.007264      0.001505
     -4.70680      4.94876     -0.00229         0.000134     -0.000406     -0.001726
     -4.70603      2.13402     -2.56849         0.002776      0.000428     -0.000984
     -4.70729     -0.68643     -5.15891        -0.001302     -0.000889      0.000350
     -4.82334      3.04421     -6.37830        -0.000957     -0.000436     -0.001777
     -7.83622      3.58909     -4.27677         0.000774     -0.001880     -0.000869
     -7.87049      0.68134     -6.88084         0.000163      0.000007     -0.000393
     -1.60045      5.73883     -9.85519        -0.002095     -0.002000      0.001012
     -7.82379      6.53315     -1.77277         0.000187     -0.001767     -0.004200
     -3.38374      7.78908    -10.02071         0.001028      0.001445     -0.000240
     -3.06669      2.85301     -0.54070         0.001131      0.000536     -0.000342
     -3.12571      6.28369     -1.81914         0.000335     -0.001127      0.000600
     -2.87374      0.27901     -3.32273         0.000031      0.000037     -0.000874
     -3.24291      3.76881     -4.20317        -0.002041      0.001109      0.000695
     -2.92006      7.38236     -5.91266        -0.000410     -0.000239      0.000467
     -3.38243      0.80771     -6.99910        -0.000182      0.001073     -0.001333
     -3.18423      4.30670     -8.16689        -0.000500      0.000230      0.000465
     -6.11893      5.29955     -5.66194        -0.000815      0.000822     -0.000024
     -6.31535      8.50824     -7.22618         0.000375      0.000274      0.000767
     -6.57042      2.39853     -8.50918         0.002812      0.000822      0.002388
     -6.25986      5.71542     -9.88540        -0.000398      0.000363      0.000047
     -6.46412      1.08080     -0.73120        -0.000716      0.000979     -0.001080
     -6.27051      4.34635     -2.11952        -0.000182      0.000248      0.000221
     -5.92116      7.97393     -3.12796         0.001337     -0.000593      0.000360
     -6.27846      1.47020     -4.71624        -0.000589      0.000467      0.000505
     -0.12373      2.26833     -2.35951        -0.000870      0.000082      0.000430
     -0.10430      5.70274     -3.86827        -0.001053     -0.001401      0.002017
     -9.07183      8.96730     -5.13685        -0.000292     -0.001173     -0.000084
     -0.38839      2.57655     -6.13505         0.000468      0.000017      0.000246
     -9.03735      5.94327     -7.70714        -0.001019      0.000005     -0.000530
     -0.50092     -0.31719     -8.73012         0.000091     -0.000639      0.001536
     -0.10719      4.94531     -0.14734         0.002193     -0.000274      0.001137
     -0.18251      8.67844     -1.32445        -0.000765      0.000025     -0.000381
     -1.74509      1.37835     -4.86800        -0.000732      0.000766      0.000700
     -1.60867     -0.72257     -6.65105        -0.000785      0.000559     -0.000107
     -7.80841      4.28148     -8.59021        -0.000313     -0.000434      0.001247
     -4.67511      8.20843     -1.26730        -0.001021     -0.000725     -0.000549
     -4.73654     -0.03298     -9.05343         0.000535      0.000115     -0.004171
     -7.84334      7.88765     -9.41379        -0.001271     -0.001008     -0.001802
 -----------------------------------------------------------------------------------
    total drift:                                0.013293      0.015915      0.015215
```

The levels, in eV, are:

```
on the mesh  k = 0.0000 0.5000 0.0000  highest filled 2.9297  lowest empty 5.7367
on the mesh  k = 0.0000 0.0000 0.0000  highest filled 2.8784  lowest empty 5.3147
at an edge   k = 0.0000 0.3333 0.0000  highest filled 2.9213  lowest empty 5.5906
at an edge   k = 0.0000 0.0000 0.0000  highest filled 2.8788  lowest empty 5.3147
```

The gap is 5.3147 − 2.9297 = 2.3850 eV.

At a misfit of +2.0% the points were:

```
point 1
DAV:  16    -0.363177102519E+03   -0.95303E-06   -0.62252E-07  2325   0.420E-03
   1 F= -.36317710E+03 E0= -.36317710E+03  d E =-.258635E-57
  in kB     -10.59384   -10.22457    -0.02785     0.78712     0.08067     0.08020
  largest force 25.8 meV/Å
point 2
DAV:  11    -0.363180177294E+03    0.78560E-06   -0.23296E-06  2610   0.913E-03
   1 F= -.36318018E+03 E0= -.36318018E+03  d E =-.796283E-48
  in kB     -11.09400   -10.93135    -1.08907     0.78460    -0.02436    -0.06057
  largest force 18.8 meV/Å
point 3
DAV:  10    -0.363180172234E+03    0.13881E-05   -0.41190E-06  2820   0.112E-02
   1 F= -.36318017E+03 E0= -.36318017E+03  d E =-.794811E-47
  in kB     -11.14797   -10.89775    -1.28496     0.76859     0.00008    -0.00786
  largest force 21.3 meV/Å
point 4
DAV:   8    -0.363180477332E+03    0.41269E-07   -0.31105E-06  2685   0.984E-03
   1 F= -.36318048E+03 E0= -.36318048E+03  d E =-.113682E-45
  in kB     -11.02525   -10.79861    -1.08756     0.78448     0.00519     0.01243
  largest force 13.9 meV/Å
point 5
DAV:   8    -0.363180665771E+03   -0.14004E-05   -0.25067E-06  2670   0.809E-03
   1 F= -.36318067E+03 E0= -.36318067E+03  d E =-.165328E-45
  in kB     -11.03650   -10.78352    -1.04117     0.76022    -0.00239    -0.01079
  largest force 12.1 meV/Å
point 6
DAV:   8    -0.363180615493E+03    0.13939E-05   -0.37428E-06  3045   0.992E-03
   1 F= -.36318062E+03 E0= -.36318062E+03  d E =-.100493E-45
  in kB     -11.10341   -10.88640    -1.09890     0.74885     0.00562    -0.00913
  largest force 16.8 meV/Å
point 7
DAV:   8    -0.363180762391E+03   -0.78657E-06   -0.15808E-06  2325   0.742E-03
   1 F= -.36318076E+03 E0= -.36318076E+03  d E =-.463503E-45
  in kB     -11.06598   -10.82352    -1.07911     0.76231     0.00186    -0.01159
  largest force 2.9 meV/Å
```

The last point's cell, positions and forces are:

```
  volume of cell :      986.09
      direct lattice vectors                 reciprocal lattice vectors
    -9.616072278  0.001018880 -0.009546493    -0.103992828  0.000042417  0.000271448
     0.004193336 10.360370249 -0.012456773     0.000024716  0.096504087 -0.014596747
    -0.026441858 -1.496829982 -9.896099698     0.000100288 -0.000121516 -0.101031800

 POSITION                                       TOTAL-FORCE (eV/Angst)
 -----------------------------------------------------------------------------------
     -8.11924      3.26465     -0.61468        -0.001019     -0.002761      0.000090
     -1.70446      0.87301     -0.88760        -0.000892     -0.002360      0.000533
     -1.71220      4.35815     -2.16958        -0.001945      0.000101     -0.001016
     -8.17560      7.22579     -5.63021        -0.001848      0.000576      0.001689
     -4.97777      5.77497     -3.53336         0.000821     -0.000384     -0.000590
     -1.74431      5.22098     -5.79018         0.000037     -0.000342      0.000393
     -1.73358      2.24265     -8.31148         0.000092      0.000093      0.000208
     -8.12538      0.12432     -2.83759         0.000637     -0.000139     -0.000210
     -1.72144      8.16636     -3.38269        -0.000322     -0.000106     -0.000025
     -4.89164      6.78535     -7.51805        -0.000709     -0.000280      0.000123
     -4.90979      5.15947     -0.02020        -0.000266      0.000129     -0.000103
     -4.90789      2.22870     -2.49455        -0.000142      0.000353     -0.000077
     -4.88619     -0.69000     -4.97508         0.000132      0.000146     -0.000621
     -5.03032      3.16530     -6.17493        -0.000150      0.000613      0.000146
     -8.16763      3.75075     -4.19637         0.000030      0.000448      0.000664
     -8.20608      0.69112     -6.69201         0.000183     -0.000090      0.000082
     -1.72427      5.96999     -9.53857         0.000637      0.000278      0.000455
     -8.12867      6.79355     -1.73132         0.001017      0.000873     -0.000618
     -3.56398      8.08400     -9.71138         0.000495      0.000026     -0.000044
     -3.21378      2.99268     -0.54137        -0.000338     -0.000263      0.000176
     -3.30769      6.56642     -1.81097         0.000714     -0.000511      0.000787
     -2.95039      0.31593     -3.19624        -0.000369      0.000566     -0.000686
     -3.40084      3.94093     -4.07156         0.000268     -0.000038      0.000225
     -3.01003      7.75751     -5.77900        -0.000065      0.000008     -0.000184
     -3.54810      0.83406     -6.78910         0.000451      0.001137      0.000241
     -3.34243      4.50096     -7.88776        -0.000051      0.000487     -0.000165
     -6.37707      5.50867     -5.51525        -0.000550      0.000419      0.000141
     -6.60132      8.84025     -6.99166        -0.000063      0.000367     -0.000041
     -6.93386      2.59326     -8.21792         0.000468      0.000595      0.000425
     -6.52970      5.94520     -9.52623        -0.000051     -0.000004     -0.000201
     -6.75697      1.19422     -0.65374        -0.000123     -0.000293      0.000090
     -6.54749      4.52417     -2.06713         0.000264     -0.000215      0.000307
     -6.20786      8.33068     -3.05062         0.001820     -0.000773     -0.000780
     -6.55346      1.53763     -4.57389        -0.000102      0.000551     -0.000337
     -0.10786      2.36056     -2.25300        -0.000428     -0.000746      0.000195
     -0.10315      5.93775     -3.76088        -0.000605      0.000176     -0.000123
     -9.47863      9.33139     -5.02090        -0.000237      0.000091     -0.000225
     -0.43966      2.64858     -5.92370         0.000075      0.000400     -0.000271
     -9.40823      6.17832     -7.48348         0.000477      0.000351      0.000610
     -0.55190     -0.27508     -8.47892         0.000565     -0.000487     -0.000081
     -0.15073      5.16469     -0.15605         0.000679     -0.000146      0.000325
     -0.15618      9.01051     -1.25703        -0.000175     -0.000090     -0.000383
     -1.73767      1.38223     -4.68376        -0.000313      0.000262     -0.000170
     -1.71599     -0.70391     -6.44207         0.000422     -0.000093     -0.000628
     -8.12911      4.49959     -8.26089        -0.000670     -0.000527     -0.001064
     -4.89239      8.50493     -1.23520        -0.000080      0.000656      0.000740
     -4.90772     -0.11015     -8.77272         0.000935      0.001253     -0.000087
     -8.18780      8.21158     -9.09807         0.000294     -0.000305      0.000088
 -----------------------------------------------------------------------------------
    total drift:                               -0.013287      0.030962     -0.027831
```

The levels, in eV, are:

```
on the mesh  k = 0.0000 0.5000 0.0000  highest filled 2.6184  lowest empty 5.2873
on the mesh  k = 0.0000 0.0000 0.0000  highest filled 2.5854  lowest empty 4.8869
at an edge   k = 0.0000 0.3333 0.0000  highest filled 2.6122  lowest empty 5.1486
at an edge   k = 0.0000 0.0000 0.0000  highest filled 2.5854  lowest empty 4.8869
```

The gap is 4.8869 − 2.6184 = 2.2685 eV.

The stress that the unstrained cell keeps does work on any strain, which would favour one sign. So the strain energy is the energy less V₀ σ₀:ε, where ε is the whole strain of the relaxed cell. Together, the points are:

| misfit (%) | energy (meV/atom) | strain energy (meV/atom) | from the elastic tensor (meV/atom) | mean tension in the plane (GPa) | strain along the normal (%) | space group | gap (eV) |
| --- | --- | --- | --- | --- | --- | --- | --- |
| -2.0 | 2.83 | 2.79 | 2.66 | -1.154 | 1.88 | P1 | 2.385 |
| 0.0 | 0.00 | 0.00 | 0.00 | 0.000 | 0.00 | P1 | 2.331 |
| 2.0 | 2.51 | 2.55 | 2.66 | 0.980 | -1.72 | P1 | 2.268 |

The elastic tensor gives this plane a biaxial modulus M of 53.0 GPa, an energy of M e² per volume, and a strain along the normal of -0.90 e. The strain energies depart from that as the response stops being linear.

A strain can split a band edge or change which band it is, so the gap's slope is given for each side, from the unstrained point and the nearest other. For each 1% by which the misfit rises it is -27 meV when squeezed and -31 meV when stretched.

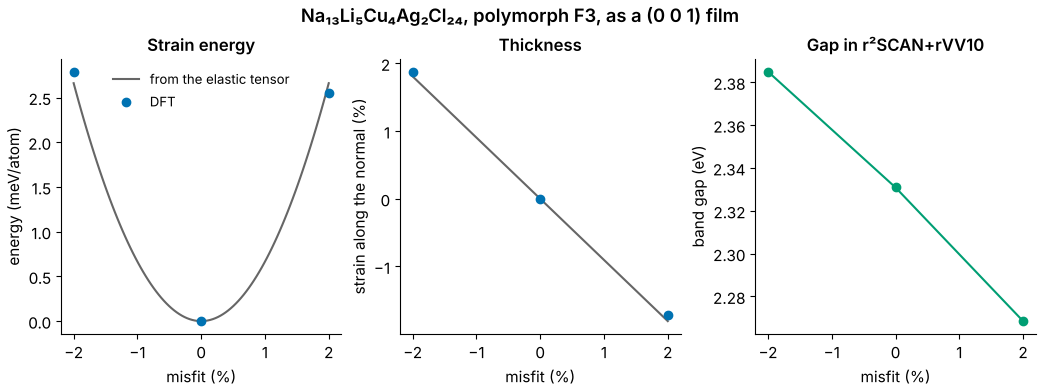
The strain energy of polymorph F3 when its (0 0 1) plane is stretched or squeezed equally in all directions (left), and its strain along the normal (middle) and its gap in DFT (right). The grey lines are what the elastic tensor predicts.

### How far to trust it

The error bars are those of the fits, and leave out the functional's error and the effect of temperature. These runs follow this polymorph alone, in its own cell and symmetry, so they would miss most transitions. These gaps are those of r²SCAN+rVV10, which are usually too small, so their changes mean more than their sizes.

Further known sources of error: the PAW files or their frozen cores.

## Ideal strength of Na13Li5Cu4Ag2Cl24, polymorph F3

The ideal strength is the highest stress that a perfect crystal bears before it gives way. A real one fails at its flaws far sooner, but the ideal strength sets the limit, and shows which bonds go first and whether shear or tension is the easier way to fail.

The values are for this polymorph's structure F3-3.

The settings and the unstrained structure are those of the elastic constants: VASP with plane waves up to 600 eV and r²SCAN+rVV10, in a cell of 48 atoms with a 2×2×2 k-mesh. There is no spin polarisation or spin–orbit coupling. A load is applied in steps, each to the last one's relaxed cell. One strain is imposed, and the other five and the atoms relax until those stresses match the unstrained cell's, to forces under 10 meV/Å, or 20 after eight points. A relaxation starts from a guess in the open learned potential PET-OMat, where that stays near the start. That guess could break a bond too soon, so where the stress falls by over 3% straight after its highest, the step is done again without it. A load ends once its stress has fallen by about 2% from its highest, or after twelve steps, or at a step that doesn't settle. So only the first peak is found, which may be a slip or a change of structure rather than a fracture. The first pull is across the most widely spaced planes. The shear slides the most widely spaced planes along their shortest repeat, in one sense only. The cell keeps whatever symmetry the load leaves it, so a weaker way of failing that breaks that symmetry, or needs a larger cell, would be missed. The numbers of k-points and of points in the Fourier grids stay as they were, so along a stretch the k-mesh gets finer and the grids coarser.

For each point the listings have VASP's last cycle, its energy in eV and its stress, and then the largest force. The stress is in kbar, in the order xx, yy, zz, xy, yz, zx, and is positive in compression. In the tables it is multiplied by −0.1 and resolved on the load. It is the true stress, and the strain is the engineering one. Normal stresses first have the finite basis's offset taken off, which is 0.132 GPa, with tension positive, times the unstrained volume over the cell's own. The unstrained cell keeps a stress of -0.015 -0.016 -0.017 0.000 0.001 -0.001 GPa, with tension positive and in the order xx, yy, zz, yz, xz, xy. Indices are the conventional cell's, and Cartesian directions refer to the frame that has x along a and y along b. The unstrained cell's last point was:

```
DAV:  14    -0.363301136087E+03   -0.30559E-09   -0.49887E-10  2130   0.121E-04
   1 F= -.36330114E+03 E0= -.36330114E+03  d E =-.253373E-57
  in kB      -1.17463    -1.16449    -1.15896     0.01366     0.00475    -0.00706
```

Gaps are followed on the k-mesh alone, whose points are in the calculated cell's reciprocal vectors, so the true one may be smaller.

The levels, in eV, are:

```
on the mesh  k = 0.0000 0.5000 0.0000  highest filled 2.7739  lowest empty 5.5167
on the mesh  k = 0.0000 0.0000 0.0000  highest filled 2.7328  lowest empty 5.1048
```

The gap is 5.1048 − 2.7739 = 2.3309 eV.

### The pull across (0 0 1)

In Cartesian axes the pull is along (0.00, 0.00, 1.00). Each step adds a strain of 4% to the last cell. Step 5, where the stress falls, started without a guess.

Step 1:

```
point 1
DAV:  14    -0.363143944765E+03   -0.16535E-05   -0.19069E-06  2625   0.895E-03
   1 F= -.36314394E+03 E0= -.36314394E+03  d E =-.315965E-57
  in kB      -0.51506    -0.41029   -12.26252     0.04534    -0.10918    -0.11290
  largest force 31.1 meV/Å
point 2
DAV:  11    -0.363149169594E+03   -0.23311E-06   -0.33169E-06  2865   0.121E-02
   1 F= -.36314917E+03 E0= -.36314917E+03  d E =-.531227E-51
  in kB      -1.11033    -1.05215   -13.39635     0.01843     0.03049     0.06459
  largest force 17.7 meV/Å
point 3
DAV:  10    -0.363149786651E+03    0.11344E-05   -0.47007E-06  2835   0.102E-02
   1 F= -.36314979E+03 E0= -.36314979E+03  d E =-.177736E-48
  in kB      -1.18077    -1.14829   -13.42490     0.00174     0.01180     0.00034
  largest force 21.0 meV/Å
point 4
DAV:  10    -0.363149930464E+03    0.25306E-07   -0.19505E-06  2400   0.773E-03
   1 F= -.36314993E+03 E0= -.36314993E+03  d E =-.803531E-49
  in kB      -1.15467    -1.12156   -13.31445    -0.00115    -0.01039    -0.02835
  largest force 18.7 meV/Å
point 5
DAV:  10    -0.363150318357E+03   -0.98455E-06   -0.24443E-06  2265   0.864E-03
   1 F= -.36315032E+03 E0= -.36315032E+03  d E =-.916984E-49
  in kB      -1.14779    -1.12515   -13.31520     0.00665    -0.01134    -0.02389
  largest force 23.9 meV/Å
point 6
DAV:   8    -0.363150349547E+03   -0.10038E-06   -0.38801E-06  2985   0.105E-02
   1 F= -.36315035E+03 E0= -.36315035E+03  d E =-.212436E-48
  in kB      -1.12337    -1.10014   -13.31237     0.01439    -0.00149    -0.01975
  largest force 7.6 meV/Å
```

The last point's cell, positions and forces are:

```
  volume of cell :      979.98
      direct lattice vectors                 reciprocal lattice vectors
    -9.315322536  0.028123043  0.008398282    -0.107350767 -0.000268175  0.000062266
    -0.025094738 10.043918788 -0.006641041     0.000288078  0.099554302 -0.013839484
    -0.002437646 -1.455923217-10.473231590    -0.000086265 -0.000063342 -0.095472688

 POSITION                                       TOTAL-FORCE (eV/Angst)
 -----------------------------------------------------------------------------------
     -7.89620      3.14726     -0.74358         0.002171      0.005543      0.004739
     -1.67394      0.80944     -0.97113         0.006554     -0.000680      0.000318
     -1.68914      4.27881     -2.36945         0.000578     -0.002378     -0.007167
     -7.89861      7.07674     -6.07735         0.001295      0.000176      0.001747
     -4.86079      5.67889     -3.69182         0.001434      0.000584      0.001030
     -1.67630      5.05902     -6.10571        -0.000609      0.000442      0.000062
     -1.64054      2.15203     -8.79144        -0.000774     -0.000030     -0.000748
     -7.86651      0.13396     -3.00302         0.001008     -0.000167      0.001816
     -1.70982      7.90688     -3.56863         0.000286     -0.000041      0.000362
     -4.74311      6.58330     -7.96070         0.000852      0.000472      0.000016
     -4.76684      3.55379    -10.46934         0.000623      0.000096     -0.000192
     -4.74692      2.16691     -2.62345        -0.002027      0.000880      0.000799
     -4.75940     -0.68615     -5.27977        -0.000237      0.000684      0.000639
     -4.86355      3.09547     -6.49814        -0.000433      0.000229     -0.001095
     -7.91836      3.65632     -4.36693        -0.000745     -0.000455      0.000742
     -7.93827      0.72448     -7.02010         0.000300     -0.000001     -0.000205
     -1.63743      5.79191    -10.07201        -0.000384     -0.000812     -0.000690
     -7.90845      6.61468     -1.81673        -0.002235     -0.001812      0.000599
     -3.44725      7.87793    -10.26292         0.001125      0.001269      0.000379
     -3.10238      2.87955     -0.55960         0.000691     -0.000338     -0.000335
     -3.17643      6.34873     -1.84363        -0.000325     -0.000368     -0.000851
     -2.89165      0.29657     -3.44228         0.000720      0.000237      0.000889
     -3.30684      3.84007     -4.28760        -0.001397      0.000150     -0.001220
     -2.96295      7.47042     -6.04140        -0.000008      0.000279      0.000035
     -3.43041      0.80235     -7.17674        -0.000369     -0.000188      0.000560
     -3.22311      4.36289     -8.33645        -0.000521      0.000483      0.000264
     -6.19041      5.39545     -5.75809        -0.001860     -0.000158     -0.000488
     -6.39343      8.61784     -7.42359        -0.000282     -0.000289      0.001153
     -6.62406      2.48332     -8.64927        -0.000247     -0.000033     -0.001354
     -6.34215      5.81245    -10.10280         0.000688     -0.000247      0.000996
     -6.53956      1.13973     -0.72995        -0.000021     -0.000063     -0.000557
     -6.33647      4.40948     -2.16244         0.000026     -0.000153      0.000101
     -5.97038      8.08673     -3.16130         0.000461     -0.000409      0.000900
     -6.34046      1.50766     -4.80580         0.000077     -0.000072      0.000135
     -0.13822      2.28842     -2.40562         0.002489      0.000762      0.001936
     -0.15678      5.72823     -3.90756        -0.000290      0.000048      0.000440
     -9.16845      9.05146     -5.27207        -0.000240     -0.000098      0.000784
     -0.42586      2.58885     -6.24628        -0.000306      0.000014      0.000383
     -9.11911      6.00159     -7.89465        -0.001219      0.000107     -0.000987
     -0.50670     -0.33140     -8.86040        -0.000472     -0.000275     -0.000974
     -0.10143      4.98206     -0.13461        -0.000555      0.000819      0.000426
     -0.21075      8.76080     -1.35618         0.000977     -0.000112      0.000718
     -1.74722      1.36046     -4.98805        -0.000434     -0.001225     -0.000990
     -1.62633     -0.70417     -6.76401        -0.000531     -0.000633     -0.000905
     -7.87814      4.35193     -8.79965         0.000079     -0.000333     -0.000097
     -4.73593      8.29523     -1.29266         0.000640     -0.000083     -0.000142
     -4.77719     -0.00379     -9.27618        -0.005022     -0.001706     -0.000854
     -7.95099      7.99953     -9.63727        -0.001529     -0.000115     -0.003117
 -----------------------------------------------------------------------------------
    total drift:                                0.016115      0.010046      0.009447
```

The levels, in eV, are:

```
on the mesh  k = 0.0000 0.5000 0.0000  highest filled 2.6421  lowest empty 5.3517
on the mesh  k = 0.0000 0.0000 0.0000  highest filled 2.6059  lowest empty 4.9358
```

The gap is 4.9358 − 2.6421 = 2.2937 eV.

Step 2:

```
point 1
DAV:  15    -0.362738349766E+03   -0.14508E-05   -0.13924E-06  2505   0.729E-03
   1 F= -.36273835E+03 E0= -.36273835E+03  d E =-.143746E-55
  in kB      -0.34034    -0.30714   -21.55316     0.07705    -0.01811    -0.17520
  largest force 27.4 meV/Å
point 2
DAV:  11    -0.362740862185E+03    0.10111E-05   -0.32188E-06  2700   0.979E-03
   1 F= -.36274086E+03 E0= -.36274086E+03  d E =-.265972E-47
  in kB      -0.93288    -1.04729   -22.62267     0.00774     0.03621     0.11441
  largest force 38.0 meV/Å
point 3
DAV:  10    -0.362742634520E+03    0.85439E-06   -0.80210E-06  3495   0.118E-02
   1 F= -.36274263E+03 E0= -.36274263E+03  d E =-.312159E-41
  in kB      -1.21393    -1.23141   -22.67213    -0.00458    -0.00180     0.00586
  largest force 17.7 meV/Å
point 4
DAV:   8    -0.362742191350E+03    0.12445E-05   -0.54378E-06  3180   0.131E-02
   1 F= -.36274219E+03 E0= -.36274219E+03  d E =-.243781E-39
  in kB      -1.15425    -1.08388   -22.43298     0.01599    -0.00089    -0.02558
  largest force 27.3 meV/Å
point 5
DAV:  10    -0.362742280853E+03    0.19930E-05   -0.44124E-06  2610   0.956E-03
   1 F= -.36274228E+03 E0= -.36274228E+03  d E =-.237360E-38
  in kB      -1.08163    -1.02235   -22.31174     0.02115    -0.00246    -0.03430
  largest force 30.5 meV/Å
point 6
DAV:   8    -0.362742576762E+03    0.15079E-05   -0.68372E-06  3690   0.134E-02
   1 F= -.36274258E+03 E0= -.36274258E+03  d E =-.532705E-39
  in kB      -1.20968    -1.12249   -22.48217     0.02049    -0.00779    -0.03522
  largest force 20.0 meV/Å
point 7
DAV:   7    -0.362742916568E+03    0.64715E-06   -0.15050E-05  4455   0.185E-02
   1 F= -.36274292E+03 E0= -.36274292E+03  d E =-.563357E-39
  in kB      -0.99789    -0.94699   -22.31475     0.02632    -0.02220    -0.04393
  largest force 14.5 meV/Å
point 8
DAV:  10    -0.362742829909E+03    0.18407E-06   -0.37785E-06  2490   0.753E-03
   1 F= -.36274283E+03 E0= -.36274283E+03  d E =-.792087E-39
  in kB      -1.12536    -1.15348   -22.47148     0.01857     0.00043     0.00894
  largest force 18.1 meV/Å
point 9
DAV:   7    -0.362743027517E+03   -0.18927E-05   -0.14332E-05  4200   0.177E-02
   1 F= -.36274303E+03 E0= -.36274303E+03  d E =-.902687E-39
  in kB      -1.13380    -1.14541   -22.45840     0.01922     0.00887     0.01671
  largest force 6.6 meV/Å
```

The last point's cell, positions and forces are:

```
  volume of cell :      997.47
      direct lattice vectors                 reciprocal lattice vectors
    -9.221449980  0.035957704 -0.008376660    -0.108444478 -0.000366500  0.000256351
    -0.033635414  9.930176624 -0.031849144     0.000404381  0.100662632 -0.013057992
    -0.020966018 -1.412377956-10.888516392     0.000082245 -0.000294158 -0.091801879

 POSITION                                       TOTAL-FORCE (eV/Angst)
 -----------------------------------------------------------------------------------
     -7.86730      3.10900     -0.92852         0.001436     -0.001731     -0.002332
     -1.76969      0.75713     -1.26594         0.001050      0.000974     -0.001107
     -1.71815      4.25678     -2.54984         0.000345     -0.000099      0.002692
     -7.79518      7.07088     -6.52526         0.000327      0.001439      0.000841
     -4.86152      5.65317     -3.84708        -0.004530      0.000609     -0.003886
     -1.64762      5.02061     -6.34238        -0.000214     -0.000034      0.000672
     -1.63214      2.10033     -9.14648         0.000098     -0.000423      0.000307
     -7.78581      0.13398     -3.13979        -0.000918     -0.000485     -0.000872
     -1.71949      7.80994     -3.72761         0.000667      0.000249     -0.000322
     -4.69151      6.53138     -8.32040         0.000267     -0.000380      0.000258
     -4.75118      3.54017    -10.88989        -0.000219     -0.000379      0.000715
     -4.71438      2.16762     -2.74236        -0.000054      0.000873      0.000184
     -4.75533     -0.68020     -5.50877         0.000008     -0.000000      0.000263
     -4.81715      3.10743     -6.74736         0.000294      0.000918      0.000559
     -7.85503      3.64949     -4.55138         0.001041      0.000601      0.000067
     -7.84524      0.75937     -7.26035        -0.000379     -0.000525      0.000545
     -1.62754      5.75747    -10.49600         0.000014     -0.000402     -0.000516
     -7.85236      6.55831     -1.89954         0.000242      0.000212      0.000001
     -3.44131      7.84111    -10.72028        -0.000480      0.000121      0.000643
     -3.07562      2.81762     -0.59785         0.000737      0.000126     -0.000311
     -3.14067      6.26975     -1.89100        -0.000715      0.000351     -0.000841
     -2.87954      0.30710     -3.64035        -0.000236     -0.000410     -0.000150
     -3.31195      3.83621     -4.46915         0.001220     -0.000885      0.000901
     -2.95905      7.38423     -6.26505        -0.000097      0.000560     -0.000374
     -3.40635      0.80177     -7.44565        -0.000759     -0.000137     -0.000158
     -3.18928      4.33241     -8.68926        -0.000470     -0.000217     -0.000272
     -6.16298      5.40415     -5.96868         0.002257      0.001093      0.002916
     -6.31159      8.56983     -7.79708        -0.000766     -0.000704     -0.000987
     -6.50516      2.49190     -8.92762        -0.001206     -0.000142     -0.000166
     -6.32224      5.80861    -10.54400        -0.000149      0.000094      0.000924
     -6.49019      1.15746     -0.78027         0.000935     -0.000404      0.001058
     -6.28077      4.38342     -2.27340         0.000733      0.000403      0.001042
     -5.87818      8.02195     -3.25491        -0.000525      0.001617      0.000716
     -6.27981      1.51493     -4.98403         0.000169      0.000017     -0.000047
     -0.17219      2.26965     -2.55563         0.001452     -0.000578     -0.000901
     -0.20843      5.64538     -3.99111         0.000380     -0.000190      0.000283
     -9.05072      8.93219     -5.49460         0.000434     -0.001024     -0.000899
     -0.43527      2.57796     -6.46930        -0.000211     -0.000203     -0.000466
     -9.04339      5.94248     -8.25444        -0.000281     -0.001358      0.000413
     -0.47736     -0.35710     -9.04230         0.000383      0.000152     -0.000323
     -0.05386      4.89082     -0.10316        -0.000153     -0.000429     -0.001300
     -0.24188      8.68981     -1.44854        -0.000248      0.000080      0.000220
     -1.76485      1.33099     -5.24060        -0.000763      0.000364     -0.000300
     -1.59401     -0.72159     -6.98453         0.000316      0.000236     -0.000140
     -7.80860      4.30794     -9.19578         0.000008     -0.000113      0.000150
     -4.69543      8.21128     -1.34796        -0.000796      0.001106      0.000800
     -4.74993      0.07287     -9.65474         0.003947      0.003524      0.001100
     -7.90473      7.98543    -10.08791        -0.004592     -0.004465     -0.001600
 -----------------------------------------------------------------------------------
    total drift:                                0.019286      0.006546     -0.025196
```

The levels, in eV, are:

```
on the mesh  k = 0.0000 0.0000 0.5000  highest filled 2.5030  lowest empty 5.1026
on the mesh  k = 0.0000 0.0000 0.0000  highest filled 2.4671  lowest empty 4.7325
```

The gap is 4.7325 − 2.5030 = 2.2295 eV.

Step 3:

```
point 1
DAV:  17    -0.362101665680E+03    0.49780E-06   -0.66263E-07  2160   0.520E-03
   1 F= -.36210167E+03 E0= -.36210167E+03  d E =-.408939E-38
  in kB      -0.42210    -0.31278   -28.41472     0.15732    -0.04041    -0.36765
  largest force 49.6 meV/Å
point 2
DAV:  12    -0.362114636476E+03    0.35516E-06   -0.37788E-06  2865   0.142E-02
   1 F= -.36211464E+03 E0= -.36211464E+03  d E =-.573300E-34
  in kB      -0.83312    -0.93455   -29.68345    -0.01393     0.01308     0.05858
  largest force 36.0 meV/Å
point 3
DAV:  11    -0.362117377770E+03   -0.90012E-06   -0.40512E-06  2820   0.979E-03
   1 F= -.36211738E+03 E0= -.36211738E+03  d E =-.111905E-33
  in kB      -1.17265    -1.18253   -30.10858    -0.01700     0.02671     0.10283
  largest force 27.4 meV/Å
point 4
DAV:  10    -0.362117492661E+03   -0.74385E-06   -0.74646E-06  3390   0.141E-02
   1 F= -.36211749E+03 E0= -.36211749E+03  d E =-.409182E-34
  in kB      -1.07871    -1.12228   -30.19496     0.02144     0.07807     0.09789
  largest force 34.4 meV/Å
point 5
DAV:   8    -0.362118551654E+03    0.45650E-06   -0.52345E-06  3405   0.116E-02
   1 F= -.36211855E+03 E0= -.36211855E+03  d E =-.379917E-34
  in kB      -1.02847    -1.01356   -30.02266     0.03363     0.05255     0.07360
  largest force 15.1 meV/Å
point 6
DAV:   9    -0.362117822022E+03    0.11552E-05   -0.94212E-06  4200   0.219E-02
   1 F= -.36211782E+03 E0= -.36211782E+03  d E =-.150041E-34
  in kB      -1.04454    -0.95579   -29.91034     0.03036     0.00077     0.06973
  largest force 38.8 meV/Å
point 7
DAV:  10    -0.362118754049E+03    0.17157E-05   -0.48796E-06  3435   0.143E-02
   1 F= -.36211875E+03 E0= -.36211875E+03  d E =-.330032E-34
  in kB      -1.12065    -1.09126   -30.09269     0.02462     0.03641     0.05592
  largest force 11.8 meV/Å
point 8
DAV:   7    -0.362118856485E+03   -0.13271E-05   -0.15450E-05  4425   0.183E-02
   1 F= -.36211886E+03 E0= -.36211886E+03  d E =-.247347E-34
  in kB      -1.00329    -0.98815   -29.96929     0.02015     0.02941     0.05949
  largest force 7.8 meV/Å
point 9
DAV:   8    -0.362119057912E+03    0.87442E-06   -0.24962E-06  2505   0.974E-03
   1 F= -.36211906E+03 E0= -.36211906E+03  d E =-.344416E-34
  in kB      -1.07104    -1.08433   -30.03320     0.00758     0.02218     0.08067
  largest force 11.6 meV/Å
```

The last point's cell, positions and forces are:

```
  volume of cell :     1015.42
      direct lattice vectors                 reciprocal lattice vectors
    -9.123512455  0.034673126 -0.036087323    -0.109610484 -0.000354601  0.000563171
    -0.032134611  9.825210056 -0.067933184     0.000434746  0.101696058 -0.012200747
    -0.053762248 -1.357702794-11.318683417     0.000346861 -0.000609235 -0.088278067

 POSITION                                       TOTAL-FORCE (eV/Angst)
 -----------------------------------------------------------------------------------
     -7.83774      3.07631     -1.12733         0.000191      0.002219     -0.001635
     -1.81019      0.73649     -1.37226         0.000312      0.001379     -0.003541
     -1.73947      4.25360     -2.81054         0.005304     -0.005537     -0.005609
     -7.71089      7.03709     -6.94548         0.003217      0.007505      0.003616
     -4.87854      5.63266     -4.02525         0.003748     -0.001072      0.000731
     -1.60910      4.99414     -6.61207        -0.000626      0.000956     -0.000310
     -1.64338      2.06665     -9.52127         0.000568     -0.000178      0.000856
     -7.73854      0.13801     -3.30520        -0.000395     -0.000693     -0.003681
     -1.72462      7.74694     -3.89523        -0.001875      0.000527     -0.006162
     -4.59052      6.53567     -8.75511        -0.002458     -0.002108      0.004319
     -4.74069      3.53709    -11.34675         0.000302      0.000383      0.001066
     -4.66622      2.15397     -2.87979        -0.000764     -0.000191     -0.000981
     -4.78147      9.13980     -5.81071         0.001395     -0.002327     -0.000565
     -4.78862      3.13554     -7.01036         0.001007     -0.001000      0.000057
     -7.78958      3.62999     -4.75519        -0.002009     -0.000990     -0.000210
     -7.75902      0.79184     -7.52767        -0.002087     -0.000745      0.001762
     -1.60307      5.72120    -10.93223        -0.000066      0.000549     -0.000429
     -7.78823      6.50331     -1.99034        -0.000623      0.001073      0.000987
     -3.45018      7.79342    -11.17731        -0.000622     -0.000731     -0.000724
     -3.08489      2.73725     -0.58584        -0.001852      0.000189     -0.001326
     -3.08345      6.18632     -1.94852         0.001933      0.000058      0.001588
     -2.86794      0.32661     -3.86450        -0.000050      0.000382      0.000580
     -3.31217      3.85124     -4.67453        -0.000150      0.000317      0.001215
     -2.94352      7.30766     -6.53698        -0.002786     -0.000123      0.001668
     -3.36367      0.82734     -7.68411        -0.002335     -0.000097     -0.002775
     -3.16474      4.31054     -9.07158        -0.000148     -0.000235     -0.001137
     -6.13840      5.41738     -6.18917        -0.000720     -0.000351      0.001045
     -6.21942      8.53177     -8.19700        -0.000413     -0.001595      0.001889
     -6.39730      2.48451     -9.24186        -0.000872      0.000516      0.000131
     -6.30897      5.79801    -11.01731         0.000047      0.000207      0.000324
     -6.46491      1.15862     -0.87498        -0.000518      0.000901      0.000406
     -6.22142      4.35019     -2.41121         0.000198      0.000591     -0.000427
     -5.78487      7.96140     -3.35433         0.000280      0.000060     -0.001433
     -6.22182      1.51403     -5.18293        -0.000609     -0.000113     -0.000184
     -0.23704      2.27455     -2.69688        -0.000124      0.000218     -0.000011
     -0.21542      5.61414     -4.12035         0.000477      0.001067      0.000525
     -8.92602      8.82067     -5.78038        -0.000634     -0.000042     -0.000742
     -0.43293      2.58134     -6.69132        -0.000226      0.000121     -0.000228
     -8.95046      5.88251     -8.64003         0.000079     -0.000284      0.000470
     -0.46945     -0.37065     -9.28848        -0.001572     -0.000453      0.000124
     -9.12349      4.83226     -0.10452        -0.001102      0.000540     -0.000241
     -0.26749      8.62693     -1.54398        -0.000990      0.000286      0.000887
     -1.85361      1.30957     -5.57073         0.001940      0.000004      0.004485
     -1.55795     -0.74278     -7.23388        -0.001065      0.001555      0.000840
     -7.72946      4.26018     -9.62461        -0.000460     -0.000626     -0.000868
     -4.63338      8.12040     -1.42075        -0.001132      0.000830     -0.000153
     -4.79357      0.14820    -10.06172         0.008830     -0.003368      0.006701
     -7.82540      7.98603    -10.55928        -0.000544      0.000424     -0.002902
 -----------------------------------------------------------------------------------
    total drift:                                0.020161      0.025478     -0.003122
```

The levels, in eV, are:

```
on the mesh  k = 0.0000 0.0000 0.5000  highest filled 2.3566  lowest empty 4.8596
on the mesh  k = 0.0000 0.0000 0.0000  highest filled 2.3162  lowest empty 4.5138
```

The gap is 4.5138 − 2.3566 = 2.1572 eV.

Step 4:

```
point 1
DAV:  14    -0.361344886646E+03   -0.19068E-05   -0.20901E-06  2565   0.110E-02
   1 F= -.36134489E+03 E0= -.36134489E+03  d E =-.170953E-48
  in kB      -0.32501    -0.24975   -31.78038     0.06276     0.05745    -0.12458
  largest force 39.6 meV/Å
point 2
DAV:  12    -0.361350641525E+03   -0.11631E-05   -0.60931E-06  3630   0.995E-03
   1 F= -.36135064E+03 E0= -.36135064E+03  d E =-.252298E-32
  in kB      -1.05731    -1.09227   -32.35815    -0.00926    -0.03029    -0.03728
  largest force 42.4 meV/Å
point 3
DAV:  10    -0.361350615550E+03   -0.43734E-06   -0.91595E-06  3645   0.148E-02
   1 F= -.36135062E+03 E0= -.36135062E+03  d E =-.633688E-27
  in kB      -1.07898    -1.09546   -32.36231     0.02068    -0.02498     0.00958
  largest force 20.6 meV/Å
point 4
DAV:  10    -0.361350893212E+03   -0.60099E-08   -0.11233E-05  3750   0.145E-02
   1 F= -.36135089E+03 E0= -.36135089E+03  d E =-.498123E-26
  in kB      -1.02214    -0.99405   -32.34234     0.02049     0.02851     0.00155
  largest force 27.4 meV/Å
point 5
DAV:   9    -0.361351281748E+03   -0.10128E-06   -0.67992E-06  3255   0.132E-02
   1 F= -.36135128E+03 E0= -.36135128E+03  d E =-.983119E-26
  in kB      -0.94721    -0.93822   -32.36023     0.01348     0.04464     0.02580
  largest force 17.0 meV/Å
point 6
DAV:   9    -0.361351450659E+03    0.19464E-05   -0.65432E-06  3090   0.114E-02
   1 F= -.36135145E+03 E0= -.36135145E+03  d E =-.146109E-25
  in kB      -0.99626    -1.00313   -32.43076     0.00330     0.01934     0.03297
  largest force 11.4 meV/Å
point 7
DAV:   7    -0.361351443693E+03   -0.12730E-05   -0.17837E-05  4350   0.201E-02
   1 F= -.36135144E+03 E0= -.36135144E+03  d E =-.255879E-25
  in kB      -1.13630    -1.12456   -32.50550     0.01269     0.03105     0.04271
  largest force 14.0 meV/Å
point 8
DAV:   9    -0.361351590005E+03    0.82419E-06   -0.32450E-06  2430   0.123E-02
   1 F= -.36135159E+03 E0= -.36135159E+03  d E =-.457989E-25
  in kB      -0.98737    -0.97692   -32.40481     0.02626     0.00399     0.01751
  largest force 18.2 meV/Å
point 9
DAV:   8    -0.361351622877E+03    0.23410E-05   -0.95426E-06  4290   0.154E-02
   1 F= -.36135162E+03 E0= -.36135162E+03  d E =-.253296E-25
  in kB      -0.99714    -0.97237   -32.39807     0.00453     0.00741     0.01394
  largest force 5.0 meV/Å
```

The last point's cell, positions and forces are:

```
  volume of cell :     1038.19
      direct lattice vectors                 reciprocal lattice vectors
    -9.047872909  0.012090863 -0.151716893    -0.110555601 -0.000081954  0.001924862
    -0.008554580  9.742271819 -0.076543891     0.000332887  0.102553992 -0.011679342
    -0.203946634 -1.339858589-11.770846511     0.001422809 -0.000665836 -0.084904518

 POSITION                                       TOTAL-FORCE (eV/Angst)
 -----------------------------------------------------------------------------------
     -7.83441      3.03603     -1.36585        -0.000842      0.000734      0.002669
     -1.86564      0.71651     -1.50695        -0.000542      0.003652     -0.003308
     -1.77633      4.26986     -3.10297        -0.001701     -0.003090      0.000941
     -7.67591      6.98442     -7.45727         0.002249     -0.001862     -0.001133
     -5.03855      5.57755     -4.37193         0.000796      0.001042      0.003459
     -1.58709      4.97534     -6.87821         0.000012      0.000023     -0.000116
     -1.85564      1.93809    -10.02267        -0.001792      0.000770     -0.000965
     -7.77684      0.09918     -3.61530         0.000135     -0.000305     -0.000381
     -1.81631      7.67001     -4.01930         0.000226     -0.000576     -0.000112
     -4.46137      6.57791     -9.18074        -0.000124      0.001101     -0.003301
     -4.84816      3.51270    -11.81630         0.000294      0.000283      0.000029
     -4.66869      2.14526     -3.08280        -0.000471     -0.000301      0.000702
     -4.75906      9.06560     -6.06653        -0.001248     -0.000958     -0.001058
     -4.81490      3.14445     -7.34847        -0.000094      0.000997      0.000265
     -7.78406      3.58536     -4.97254         0.000806     -0.000681      0.000705
     -7.76058      0.80846     -7.86550        -0.000453     -0.000226     -0.000789
     -1.68023      5.63953    -11.41441        -0.000483     -0.000255      0.000694
     -7.75976      6.44333     -2.14065        -0.000446      0.000079      0.000025
     -3.58296      7.66846    -11.70013         0.000983      0.001143     -0.000964
     -3.18921      2.61557     -0.55074         0.000528     -0.000754     -0.000889
     -2.99611      6.05886     -1.93221         0.000377      0.000389     -0.000921
     -2.87396      0.35344     -4.04722         0.000130     -0.000291      0.000310
     -3.36073      3.90821     -4.90833        -0.000462     -0.000714     -0.000242
     -2.96282      7.23542     -6.82455        -0.000791     -0.000603     -0.000180
     -3.30436      0.88251     -7.82862        -0.000019     -0.000027      0.000598
     -3.22338      4.26664     -9.49342        -0.000578      0.000353     -0.000075
     -6.20263      5.38304     -6.51204         0.000071     -0.000526      0.000871
     -6.13854      8.51414     -8.61803         0.000163      0.000658     -0.000086
     -6.39483      2.43313     -9.65264         0.000007      0.000638      0.000040
     -6.44666      5.76362    -11.59990         0.000172      0.000854     -0.000275
     -6.52197      1.09018     -1.16727        -0.000260     -0.000191      0.000695
     -6.20638      4.31379     -2.61481         0.000212      0.000751      0.000891
     -5.68021      7.85488     -3.52541        -0.000468      0.000590     -0.000107
     -6.20774      1.49831     -5.43271        -0.000052     -0.000701      0.000409
     -0.34450      2.31032     -2.79098         0.002058     -0.000402      0.000886
     -0.21998      5.63169     -4.23411        -0.000673     -0.000904     -0.000222
     -8.84962      8.68943     -6.16147         0.000433     -0.000873     -0.000290
     -0.40794      2.61458     -6.78524         0.000368     -0.000459      0.000750
     -8.93644      5.80729     -9.11256        -0.001241      0.000134     -0.000318
     -0.50294     -0.37705     -9.55913        -0.001254     -0.000193     -0.001171
     -9.18771      3.36387    -11.90289        -0.000649      0.001221      0.000575
     -0.30387      8.57499     -1.65336         0.000809     -0.000110      0.000330
     -1.96246      1.31289     -5.84791         0.000175     -0.000362      0.000124
     -1.55692     -0.72793     -7.45436         0.000122     -0.000721     -0.000496
     -7.77185      4.15467    -10.10976        -0.000112     -0.000521      0.000407
     -4.56950      7.91888     -1.53473        -0.000306     -0.001137     -0.000467
     -5.21499      0.01078    -10.73514         0.003282      0.002096      0.000805
     -7.83430      7.95939    -11.08544         0.000653      0.000236      0.000687
 -----------------------------------------------------------------------------------
    total drift:                                0.032541     -0.027323      0.005686
```

The levels, in eV, are:

```
on the mesh  k = 0.0000 0.0000 0.5000  highest filled 2.2017  lowest empty 4.5271
on the mesh  k = 0.0000 0.0000 0.0000  highest filled 2.1800  lowest empty 4.2476
```

The gap is 4.2476 − 2.2017 = 2.0459 eV.

Step 5:

```
point 1
DAV:  14    -0.360351915501E+03   -0.73818E-06   -0.20321E-06  2520   0.114E-02
   1 F= -.36035192E+03 E0= -.36035192E+03  d E =-.150173E-15
  in kB      -8.56932    -8.24632   -46.47664     0.82170    -0.49714     1.61201
  largest force 334.8 meV/Å
point 2
DAV:  11    -0.360508134082E+03    0.17168E-05   -0.20648E-05  3780   0.227E-02
   1 F= -.36050813E+03 E0= -.36050813E+03  d E =-.433429E-24
  in kB      -1.20102    -1.53962   -36.00614     0.40626    -0.02863     0.76961
  largest force 70.6 meV/Å
point 3
DAV:  10    -0.360530709695E+03   -0.10551E-05   -0.16016E-05  4050   0.215E-02
   1 F= -.36053071E+03 E0= -.36053071E+03  d E =-.908694E-27
  in kB      -0.59669    -0.64623   -33.78822     0.21092     0.07075     0.04747
  largest force 53.7 meV/Å
point 4
DAV:  11    -0.360551596288E+03    0.29787E-06   -0.15557E-05  5310   0.156E-02
   1 F= -.36055160E+03 E0= -.36055160E+03  d E =-.220626E-34
  in kB      -0.62946    -0.64160   -31.77984     0.16767     0.09915    -0.36540
  largest force 65.3 meV/Å
point 5
DAV:  12    -0.360562903633E+03    0.62086E-07   -0.83967E-07  2220   0.554E-03
   1 F= -.36056290E+03 E0= -.36056290E+03  d E =-.402257E-35
  in kB      -0.79668    -0.79265   -30.95722     0.07498     0.00960    -0.67804
  largest force 67.6 meV/Å
point 6
DAV:  12    -0.360569768870E+03    0.13018E-05   -0.26832E-06  2820   0.122E-02
   1 F= -.36056977E+03 E0= -.36056977E+03  d E =-.310138E-36
  in kB      -1.31304    -1.56762   -29.58552     0.18408     0.08745     0.01318
  largest force 93.8 meV/Å
point 7
DAV:  11    -0.360569930057E+03    0.73085E-06   -0.13520E-05  3975   0.120E-02
   1 F= -.36056993E+03 E0= -.36056993E+03  d E =-.515611E-33
  in kB      -1.64785    -1.48493   -29.16515     0.08657    -0.19506     0.14794
  largest force 100.9 meV/Å
point 8
DAV:  11    -0.360576656025E+03   -0.17998E-05   -0.33059E-06  2745   0.869E-03
   1 F= -.36057666E+03 E0= -.36057666E+03  d E =-.339068E-31
  in kB      -0.87322    -0.74961   -28.80447     0.03460    -0.01247    -0.25466
  largest force 53.3 meV/Å
point 9
DAV:  12    -0.360574916194E+03   -0.30956E-06   -0.34753E-06  2820   0.102E-02
   1 F= -.36057492E+03 E0= -.36057492E+03  d E =-.343619E-28
  in kB      -0.46277    -0.64911   -28.39198     0.08098    -0.00831    -0.77964
  largest force 126.4 meV/Å
point 10
DAV:  13    -0.360583103810E+03    0.17383E-05   -0.33936E-06  2625   0.113E-02
   1 F= -.36058310E+03 E0= -.36058310E+03  d E =-.519727E-27
  in kB      -1.08471    -0.93157   -28.78284     0.01875     0.01776    -0.11378
  largest force 34.5 meV/Å
point 11
DAV:  10    -0.360585280945E+03   -0.74826E-07   -0.44884E-06  2865   0.101E-02
   1 F= -.36058528E+03 E0= -.36058528E+03  d E =-.170155E-25
  in kB      -1.04837    -1.08434   -28.53471     0.10890    -0.02880    -0.14552
  largest force 13.7 meV/Å
point 12
DAV:  10    -0.360587290683E+03   -0.31629E-06   -0.70718E-06  3600   0.142E-02
   1 F= -.36058729E+03 E0= -.36058729E+03  d E =-.229227E-23
  in kB      -0.92113    -0.95274   -28.33273     0.03316     0.00543    -0.19134
  largest force 25.8 meV/Å
point 13
DAV:  10    -0.360588885582E+03   -0.35810E-06   -0.69252E-06  3345   0.127E-02
   1 F= -.36058889E+03 E0= -.36058889E+03  d E =-.312408E-21
  in kB      -0.97524    -0.92409   -28.08067    -0.07165     0.04251    -0.26199
  largest force 29.6 meV/Å
point 14
DAV:  11    -0.360587306982E+03    0.79540E-06   -0.19853E-06  2205   0.771E-03
   1 F= -.36058731E+03 E0= -.36058731E+03  d E =-.258334E-21
  in kB      -1.22774    -1.06107   -28.40167    -0.10808     0.02105    -0.18883
  largest force 67.8 meV/Å
point 15
DAV:   9    -0.360588728067E+03   -0.95250E-06   -0.14692E-05  4530   0.165E-02
   1 F= -.36058873E+03 E0= -.36058873E+03  d E =-.190472E-21
  in kB      -0.92612    -0.95246   -28.10139     0.09142     0.00515    -0.08971
  largest force 26.9 meV/Å
point 16
DAV:   9    -0.360589332211E+03    0.14094E-05   -0.65988E-06  3450   0.145E-02
   1 F= -.36058933E+03 E0= -.36058933E+03  d E =-.434661E-21
  in kB      -1.04717    -1.08066   -28.46405     0.04763    -0.04149    -0.15187
  largest force 39.5 meV/Å
point 17
DAV:  10    -0.360589773059E+03    0.68515E-06   -0.43763E-06  2970   0.105E-02
   1 F= -.36058977E+03 E0= -.36058977E+03  d E =-.327010E-21
  in kB      -1.03239    -1.00940   -28.25725    -0.04045     0.01606    -0.24775
  largest force 24.5 meV/Å
point 18
DAV:   9    -0.360588777197E+03    0.15401E-05   -0.50490E-06  3240   0.152E-02
   1 F= -.36058878E+03 E0= -.36058878E+03  d E =-.408325E-21
  in kB      -0.93206    -0.91035   -28.04084    -0.01397     0.03380    -0.23733
  largest force 37.3 meV/Å
point 19
DAV:  10    -0.360589773477E+03    0.59899E-06   -0.38352E-06  2595   0.865E-03
   1 F= -.36058977E+03 E0= -.36058977E+03  d E =-.335409E-21
  in kB      -1.05983    -1.03575   -28.28314    -0.04209     0.01601    -0.24625
  largest force 24.1 meV/Å
```

The last point's cell, positions and forces are:

```
  volume of cell :     1058.51
      direct lattice vectors                 reciprocal lattice vectors
    -8.961905052 -0.055425590 -0.280635275    -0.111693532  0.000755629  0.003367162
     0.062961001  9.647079695 -0.076406649    -0.000287898  0.103570998 -0.011261496
    -0.378153828 -1.332463105-12.244879539     0.002561654 -0.000663589 -0.081673690

 POSITION                                       TOTAL-FORCE (eV/Angst)
 -----------------------------------------------------------------------------------
     -7.79002      2.91863     -1.62683        -0.000747      0.006437     -0.008172
     -1.87798      0.72284     -1.42888        -0.018745     -0.001575      0.015030
     -1.84394      4.20266     -3.28703         0.002878     -0.011971     -0.004927
     -7.49324      6.80901     -8.06773         0.005280      0.004395      0.006719
     -5.12163      5.43478     -4.69496         0.014609      0.000598      0.009274
     -1.34884      5.06091     -6.87507        -0.005778     -0.009079     -0.007264
     -2.02089      1.91648    -10.40642        -0.001767     -0.001904     -0.003842
     -7.86385     -0.02845     -3.98463         0.006758      0.002674     -0.004834
     -2.06922      7.51847     -3.96334         0.008609     -0.003938      0.008726
     -3.68016      6.97509     -9.59783         0.002419     -0.001387      0.008319
     -4.97742      3.49308    -12.18060         0.003870      0.000014      0.008397
     -4.72196      2.02445     -3.36909        -0.001834      0.002866      0.008138
     -4.71997      8.95076     -6.33349         0.002784      0.000239     -0.003050
     -4.82131      3.21777     -7.78985        -0.004633     -0.001286      0.004943
     -7.80209      3.47738     -5.20126         0.007373     -0.000975     -0.004108
     -7.70888      0.69966     -8.29726         0.002209      0.002040      0.002010
     -1.83415      5.43902    -12.11573        -0.006977     -0.000678     -0.003114
     -7.66682      6.32610     -2.40061         0.004227      0.001283      0.010474
     -3.69917      7.50183    -12.34442         0.005908      0.006858     -0.007088
     -3.18800      2.55395     -0.42499         0.001304      0.003713      0.000535
     -3.03017      5.82635     -1.96611         0.003327      0.004139      0.000115
     -2.88396      0.34462     -4.34021         0.003617      0.006421     -0.005990
     -3.35041      3.87269     -5.14992        -0.000780     -0.001419     -0.001386
     -2.91673      7.15380     -6.99989        -0.006285      0.004112     -0.006835
     -3.31481      0.89175     -8.08701         0.001353     -0.000046      0.001628
     -3.35051      4.32554    -10.02436        -0.002422      0.004366     -0.009440
     -6.29511      5.25963     -6.76066        -0.003556     -0.001436     -0.005372
     -5.96603      8.31848     -9.18059         0.008266     -0.001262     -0.003973
     -6.45613      2.36117    -10.08485        -0.001326      0.003006     -0.002133
     -6.67817      5.65401    -12.34522        -0.001846      0.001069     -0.006410
     -6.51990      0.97069     -1.36751         0.002080     -0.000189      0.004961
     -6.21866      4.17658     -2.91716        -0.001564     -0.000011      0.001756
     -5.53559      7.70625     -3.76135        -0.000028      0.000398      0.000876
     -6.23250      1.42318     -5.71206        -0.004300      0.000523     -0.000439
     -0.45111      2.28619     -2.86932         0.000284     -0.000998      0.000007
     -0.28749      5.63228     -4.31215        -0.003169     -0.002643     -0.001538
     -8.64724      8.44723     -6.66721        -0.000911      0.000764     -0.000792
     -0.39032      2.61645     -7.00935         0.004703      0.005879     -0.000222
     -8.94913      5.65656     -9.56457        -0.000057      0.002976     -0.001705
     -0.63696     -0.40785     -9.88294        -0.003102      0.000316      0.001080
     -9.21364      3.15771    -12.45221         0.003299      0.000709      0.004924
     -0.35291      8.45973     -1.84906        -0.002742     -0.000734      0.001070
     -1.97090      1.38935     -6.06642        -0.007399     -0.002588      0.007638
     -1.58060     -0.64755     -7.60841         0.002668     -0.001755     -0.000440
     -7.92150      3.98173    -10.63110        -0.001640     -0.003110     -0.003962
     -4.60090      7.70300     -1.65021        -0.002760      0.000586      0.001326
     -5.50984     -0.04649    -11.36937        -0.007854     -0.008996     -0.004342
     -7.82652      7.82708    -11.54843        -0.005605     -0.008398     -0.006567
 -----------------------------------------------------------------------------------
    total drift:                               -0.017390      0.008763      0.063137
```

The levels, in eV, are:

```
on the mesh  k = 0.0000 0.0000 0.5000  highest filled 2.0356  lowest empty 4.2871
on the mesh  k = 0.0000 0.0000 0.0000  highest filled 2.0183  lowest empty 4.0529
```

The gap is 4.0529 − 2.0356 = 2.0173 eV.

The table follows the longest of each kind of bond that the unstrained crystal has, which are the contacts within 1.2 times an atom's nearest distance and under 1 Å longer than the sum of the covalent radii, or else under 1.1 times that sum, counting only a cation's distances to anions. Together, the steps are:

| strain (%) | stress (GPa) | energy (meV/atom) | volume (Å³/atom) | space group | gap on the mesh (eV) | longest Ag–Cl (Å) | longest Cu–Cl (Å) | longest Li–Cl (Å) | longest Na–Cl (Å) |
| --- | --- | --- | --- | --- | --- | --- | --- | --- | --- |
| 0.00 | -0.017 | 0.00 | 20.092 | P1 | 2.331 | 2.849 | 2.556 | 2.782 | 2.882 |
| 4.00 | 1.201 | 3.14 | 20.416 | P1 | 2.294 | 2.897 | 2.554 | 2.994 | 2.942 |
| 8.16 | 2.118 | 11.63 | 20.781 | P1 | 2.229 | 2.972 | 2.546 | 3.391 | 3.006 |
| 12.48 | 2.878 | 24.63 | 21.155 | P1 | 2.157 | 3.062 | 2.555 | 3.686 | 3.199 |
| 16.98 | 3.117 | 40.61 | 21.629 | P1 | 2.046 | 3.586 | 2.562 | 4.043 | 3.610 |
| 21.69 | 2.708 | 56.49 | 22.052 | P1 | 2.017 | 4.059 | 2.698 | 4.228 | 4.276 |

In the relaxed steps the other five stresses stay within 0.024 GPa of the unstrained cell's. The first step's rise in stress over its strain is 30.4 GPa, where the elastic tensor, calculated separately, gives 34.1 for a very small one. The work of a step is the mean of stress times volume at its two ends, times its logarithmic strain, summed over the components. Up to step 4 that comes to 40.0 meV per atom, against a rise in energy of 40.6.

The highest stress is 3.12 GPa, at step 4, so the peak lies at a strain between 12.5 and 21.7%. If the curve bends downwards, no step rises by more than the one before it, so the peak is at most 2 × 2.878 − 2.118 = 3.64 GPa. The strength is then 3.12 to 3.64 GPa. At step 5 the bond that has stretched most in proportion, which need not be the longest, is Ag–Cl, from 2.59 Å at rest to 4.06. By the last relaxed step a new bond has formed, Ag–Cl, from 3.24 Å at rest to 2.89, so the structure is rearranging and not only stretching. A contact that was no bond at rest counts as a new one once it comes from beyond 1.25 to within 1.15 times its atom's nearest distance at rest, or from beyond 1.5 to within 1.2, if it is then under 1 Å longer than the sum of the covalent radii.

### The shear on (0 0 1) along [−1 0 0]

In Cartesian axes the plane's normal is (0.00, 0.00, 1.00), and the side that it faces slides along (-1.00, 0.00, 0.00). Each step adds a strain of 5.3% to the last cell. Step 4, where the stress falls, started without a guess.

Step 1:

```
point 1
DAV:  14    -0.363143514791E+03   -0.17987E-05   -0.30227E-06  2865   0.103E-02
   1 F= -.36314351E+03 E0= -.36314351E+03  d E =-.139258E-72
  in kB      -1.03141    -0.99075    -1.03587     0.11183    -0.03224     9.27862
  largest force 28.9 meV/Å
point 2
DAV:  11    -0.363146209334E+03    0.51647E-06   -0.18116E-06  2520   0.828E-03
   1 F= -.36314621E+03 E0= -.36314621E+03  d E =-.959906E-68
  in kB      -1.16837    -1.12527    -1.23592     0.01939    -0.04235     9.53957
  largest force 30.3 meV/Å
point 3
DAV:   8    -0.363146337771E+03   -0.76550E-06   -0.10896E-05  4200   0.138E-02
   1 F= -.36314634E+03 E0= -.36314634E+03  d E =-.105644E-65
  in kB      -1.19855    -1.17127    -1.21904     0.00804     0.01245     9.57035
  largest force 20.0 meV/Å
point 4
DAV:   9    -0.363145167303E+03    0.16365E-05   -0.13162E-05  4215   0.177E-02
   1 F= -.36314517E+03 E0= -.36314517E+03  d E =-.480234E-62
  in kB      -1.19369    -1.19818    -1.07732     0.04216     0.03014     9.60399
  largest force 39.1 meV/Å
point 5
DAV:  10    -0.363146803599E+03    0.30496E-06   -0.51376E-06  3300   0.102E-02
   1 F= -.36314680E+03 E0= -.36314680E+03  d E =-.217113E-63
  in kB      -1.16857    -1.14961    -1.16291     0.02413     0.01658     9.57594
  largest force 20.6 meV/Å
point 6
DAV:   8    -0.363146638723E+03   -0.13807E-05   -0.40792E-06  3045   0.109E-02
   1 F= -.36314664E+03 E0= -.36314664E+03  d E =-.193804E-62
  in kB      -1.09070    -1.09295    -1.09940     0.01725     0.01042     9.58704
  largest force 20.3 meV/Å
point 7
DAV:   9    -0.363146595676E+03    0.17155E-05   -0.10968E-05  4050   0.146E-02
   1 F= -.36314660E+03 E0= -.36314660E+03  d E =-.100205E-62
  in kB      -1.15119    -1.17975    -1.12413     0.02930    -0.02310     9.59311
  largest force 19.6 meV/Å
point 8
DAV:   8    -0.363146734147E+03    0.19866E-05   -0.83012E-06  3735   0.145E-02
   1 F= -.36314673E+03 E0= -.36314673E+03  d E =-.355242E-63
  in kB      -1.19185    -1.21464    -1.16402     0.02233    -0.00730     9.58754
  largest force 21.1 meV/Å
point 9
DAV:   8    -0.363146569134E+03   -0.92397E-06   -0.68963E-06  3615   0.140E-02
   1 F= -.36314657E+03 E0= -.36314657E+03  d E =-.579327E-63
  in kB      -1.24715    -1.19272    -1.21440     0.01150     0.00483     9.57767
  largest force 23.9 meV/Å
point 10
DAV:   7    -0.363146722866E+03    0.49867E-06   -0.19149E-05  5115   0.197E-02
   1 F= -.36314672E+03 E0= -.36314672E+03  d E =-.488550E-62
  in kB      -1.11198    -1.07279    -1.13748     0.01485     0.00618     9.55375
  largest force 21.8 meV/Å
point 11
DAV:   7    -0.363146861225E+03   -0.16716E-05   -0.17397E-05  4695   0.217E-02
   1 F= -.36314686E+03 E0= -.36314686E+03  d E =-.114520E-62
  in kB      -1.14554    -1.10255    -1.10484     0.02138     0.01528     9.59626
  largest force 18.2 meV/Å
```

The last point's cell, positions and forces are:

```
  volume of cell :      966.60
      direct lattice vectors                 reciprocal lattice vectors
    -9.442619741  0.002988585  0.000753536    -0.105903234  0.000054440 -0.005479849
     0.002001479 10.124664075  0.061903366     0.000030092  0.098860453 -0.015006203
     0.522856205 -1.536284161-10.119949514    -0.000007702  0.000604730 -0.098906923

 POSITION                                       TOTAL-FORCE (eV/Angst)
 -----------------------------------------------------------------------------------
     -7.90328      3.16840     -0.60776        -0.001585      0.009170      0.001312
     -1.61776      0.84087     -0.88319         0.009264     -0.007695     -0.005900
     -1.55560      4.27389     -2.19825        -0.003479      0.007521      0.001837
     -7.69739      7.05313     -5.71925        -0.000401      0.008393     -0.000927
     -4.70897      5.62398     -3.54271         0.000710     -0.011028     -0.005632
     -1.38931      5.05849     -5.87582        -0.000639      0.001494      0.001963
     -1.21650      2.14763     -8.47045         0.000268     -0.001288     -0.000093
     -7.83895      0.10603     -2.90620         0.001976     -0.000300     -0.000875
     -1.50361      7.93961     -3.39901         0.000202     -0.000095      0.000411
     -4.40833      6.57857     -7.62872         0.001085     -0.000238     -0.002336
     -4.80268      5.03883      0.02027        -0.000651     -0.000460      0.001496
     -4.66952      2.13386     -2.52175        -0.000713     -0.000497     -0.000983
     -4.53773     -0.71801     -5.08337        -0.000018      0.001430     -0.001488
     -4.60256      3.05630     -6.28253        -0.001966      0.001157     -0.001057
     -7.78492      3.63734     -4.23359         0.002135      0.003222     -0.002272
     -7.70947      0.65059     -6.80322         0.002082      0.000344     -0.001391
     -1.15162      5.75432     -9.70954        -0.000201      0.000152      0.000035
     -7.89633      6.62788     -1.71631        -0.001666      0.000784     -0.000050
     -2.94573      7.83460     -9.84417         0.002009      0.001913     -0.000652
     -3.09379      2.91772     -0.53832         0.000213      0.001527     -0.000316
     -3.13401      6.40160     -1.79844         0.001582     -0.000238      0.000956
     -2.72783      0.27067     -3.26482        -0.000993     -0.000818      0.000936
     -3.09430      3.81097     -4.12005         0.001267      0.000102     -0.001194
     -2.67670      7.51605     -5.81160        -0.000926     -0.000586      0.000468
     -3.11733      0.78873     -6.91946         0.000718      0.001741      0.000055
     -2.84333      4.34271     -8.02261        -0.000440      0.000764     -0.000782
     -5.96815      5.33573     -5.58147         0.000206      0.001368     -0.000464
     -6.11961      8.60540     -7.07747         0.002218      0.001363     -0.000109
     -6.32082      2.41526     -8.39501         0.001301      0.001060      0.001789
     -5.89467      5.74630     -9.70137        -0.001123      0.001751      0.000030
     -6.57056      1.11690     -0.69000         0.000064     -0.000499      0.000008
     -6.30316      4.39878     -2.07579         0.000340     -0.000371      0.000843
     -5.96217      8.10535     -3.07898         0.000726      0.000232      0.000308
     -6.18183      1.47131     -4.65419        -0.000997     -0.000258      0.000933
     -0.00044      2.29259     -2.29976         0.000609      0.000141      0.000425
      0.09520      5.76561     -3.78219        -0.001269     -0.000732     -0.000169
     -9.01012      9.06862     -5.04059         0.001032     -0.001432      0.000439
     -0.11890      2.54694     -5.99699         0.000422      0.001286     -0.000119
     -8.83399      5.95073     -7.58096         0.000776      0.000103     -0.000090
     -0.11193     -0.36195     -8.61503         0.000024      0.000366      0.001195
     -0.12824      5.03324     -0.14447        -0.000125      0.001668      0.001222
     -0.09640      8.80900     -1.22606        -0.001887      0.000582     -0.000528
     -1.47171      1.37415     -4.70453         0.002143     -0.000107      0.000184
     -1.34835     -0.70615     -6.54651         0.000067      0.000772     -0.000622
     -7.50801      4.34542     -8.44325         0.001371     -0.002504     -0.000113
     -4.73990      8.34450     -1.22790        -0.000588      0.001032      0.000756
     -4.30169     -0.14456     -8.96365        -0.009953     -0.013834      0.006371
     -7.56708      7.98434     -9.22154        -0.005192     -0.008460      0.004191
 -----------------------------------------------------------------------------------
    total drift:                                0.010978     -0.029605     -0.007682
```

The levels, in eV, are:

```
on the mesh  k = 0.0000 0.5000 0.0000  highest filled 2.7408  lowest empty 5.5190
on the mesh  k = 0.0000 0.0000 0.0000  highest filled 2.6872  lowest empty 5.1022
```

The gap is 5.1022 − 2.7408 = 2.3614 eV.

Step 2:

```
point 1
DAV:  14    -0.362631202385E+03   -0.86408E-06   -0.13949E-06  2520   0.905E-03
   1 F= -.36263120E+03 E0= -.36263120E+03  d E =-.219723E-71
  in kB       1.66449    -1.35121     4.66472     0.62516     2.73027    22.66295
  largest force 313.4 meV/Å
point 2
DAV:  13    -0.362690362356E+03    0.23670E-05   -0.13583E-05  4890   0.179E-02
   1 F= -.36269036E+03 E0= -.36269036E+03  d E =-.753685E-68
  in kB      -0.65609    -0.90073    -0.51930     0.28339    -0.13471    18.29788
  largest force 44.2 meV/Å
point 3
DAV:  11    -0.362692781213E+03    0.18891E-06   -0.12475E-05  4230   0.202E-02
   1 F= -.36269278E+03 E0= -.36269278E+03  d E =-.162558E-68
  in kB      -1.36174    -1.04704    -1.58531    -0.04421    -0.15710    18.27778
  largest force 60.2 meV/Å
point 4
DAV:  10    -0.362697570829E+03   -0.19478E-05   -0.21424E-05  4800   0.218E-02
   1 F= -.36269757E+03 E0= -.36269757E+03  d E =-.136276E-68
  in kB      -1.36469    -1.36368    -1.43115     0.10406    -0.09753    18.27742
  largest force 23.9 meV/Å
point 5
DAV:  10    -0.362697470581E+03   -0.17690E-05   -0.16939E-05  4125   0.180E-02
   1 F= -.36269747E+03 E0= -.36269747E+03  d E =-.508047E-68
  in kB      -1.00713    -1.21140    -0.96846     0.17542    -0.00682    18.10471
  largest force 39.2 meV/Å
point 6
DAV:  10    -0.362698764217E+03    0.85827E-06   -0.81361E-06  4140   0.170E-02
   1 F= -.36269876E+03 E0= -.36269876E+03  d E =-.260383E-68
  in kB      -1.11772    -1.15948    -1.13262     0.07171     0.00314    18.26755
  largest force 8.3 meV/Å
point 7
DAV:   8    -0.362698537416E+03    0.20724E-05   -0.21887E-05  5295   0.195E-02
   1 F= -.36269854E+03 E0= -.36269854E+03  d E =-.580986E-68
  in kB      -1.09839    -1.15719    -1.04428     0.03571     0.05486    18.19380
  largest force 22.9 meV/Å
point 8
DAV:  10    -0.362698960838E+03    0.85056E-07   -0.33961E-06  2550   0.910E-03
   1 F= -.36269896E+03 E0= -.36269896E+03  d E =-.230432E-68
  in kB      -1.11223    -1.14070    -1.12232     0.07019     0.00135    18.22399
  largest force 5.8 meV/Å
point 9
DAV:   8    -0.362699060609E+03    0.94742E-06   -0.26395E-06  2610   0.944E-03
   1 F= -.36269906E+03 E0= -.36269906E+03  d E =-.173089E-68
  in kB      -1.15559    -1.18260    -1.15283     0.06692    -0.00099    18.18533
  largest force 4.8 meV/Å
```

The last point's cell, positions and forces are:

```
  volume of cell :      973.42
      direct lattice vectors                 reciprocal lattice vectors
    -9.479589496 -0.011076470  0.000764652    -0.105490993  0.000258609 -0.011045237
     0.013767610 10.080324953  0.104524924    -0.000117334  0.099361988 -0.015302720
     1.064450633 -1.570125207-10.203131484    -0.000009108  0.001017923 -0.098166721

 POSITION                                       TOTAL-FORCE (eV/Angst)
 -----------------------------------------------------------------------------------
     -7.86153      3.15368     -0.59459        -0.000178     -0.000461     -0.000301
     -1.54566      0.85028     -0.87991         0.000006      0.003434      0.003078
     -1.39964      4.26580     -2.20256         0.000375     -0.002533     -0.004055
     -7.31822      7.06232     -5.85725         0.001869     -0.000403     -0.002055
     -4.52175      5.51659     -3.52727        -0.003499     -0.001837      0.002226
     -1.08083      5.01497     -5.89055        -0.000734     -0.000143     -0.000183
     -0.75214      2.11640     -8.51212         0.000478     -0.000818     -0.000119
     -7.73609      0.09837     -2.93999        -0.000082     -0.000001     -0.000175
     -1.31191      7.87086     -3.39992        -0.000749     -0.002563     -0.002613
     -4.01676      6.52273     -7.67549        -0.000234      0.001618     -0.001011
     -4.81096      5.01768      0.03450         0.000919      0.000095     -0.000449
     -4.55156      2.07691     -2.52898        -0.000116     -0.000221     -0.000400
     -4.29645     -0.75688     -5.11375        -0.000209      0.000319     -0.000974
     -4.29422      3.00884     -6.32733         0.000530      0.000493     -0.000301
     -7.56922      3.63833     -4.28877        -0.000162     -0.000116     -0.000075
     -7.40329      0.61798     -6.84880        -0.000176     -0.000278     -0.000594
     -0.61757      5.67200     -9.77005         0.000823     -0.000717      0.001583
     -7.82626      6.58257     -1.70665         0.000332      0.000168     -0.000392
     -2.40609      7.73419     -9.88043        -0.000730      0.000943     -0.000952
     -3.05654      2.90705     -0.53943         0.000746     -0.000714      0.000293
     -3.04374      6.36535     -1.80728         0.000491      0.000721      0.000383
     -2.56314      0.24150     -3.27867         0.000798     -0.000002     -0.000146
     -2.87185      3.73431     -4.13262         0.000097      0.000661     -0.000323
     -2.39185      7.45538     -5.81430        -0.000311     -0.000207     -0.001207
     -2.76666      0.75263     -6.96501        -0.001617      0.000123     -0.000099
     -2.41935      4.28655     -8.06414        -0.000300     -0.000020     -0.000358
     -5.67584      5.29232     -5.59506        -0.000588     -0.000622     -0.001163
     -5.76686      8.54650     -7.11856        -0.000495     -0.000553      0.000076
     -5.89128      2.33075     -8.45449        -0.000815      0.000876      0.000247
     -5.42141      5.65753     -9.73502         0.001404      0.001448     -0.000726
     -6.53793      1.08842     -0.69523         0.000063     -0.000174      0.001542
     -6.20807      4.35153     -2.08391         0.000556      0.000773      0.000446
     -5.85729      8.06146     -3.07946        -0.000652     -0.000434     -0.000424
     -5.96646      1.44285     -4.69101         0.000004     -0.000540      0.000046
      0.10916      2.26027     -2.29364         0.001169     -0.000045      0.000589
      0.22984      5.66426     -3.71112        -0.000908     -0.000376      0.000150
     -8.73374      8.93298     -5.05220        -0.001257      0.001194      0.000649
      0.16168      2.47756     -5.96928         0.000775      0.000269     -0.001607
     -8.45491      5.82211     -7.59480        -0.000624      0.001352     -0.000198
      0.30952     -0.41812     -8.65328         0.000285     -0.000352      0.000974
     -0.11707      4.99899     -0.12695         0.000070      0.000194      0.000844
     -0.01925      8.76441     -1.19473         0.000645      0.000066      0.000920
     -1.24982      1.42060     -4.62299        -0.000459      0.002205      0.002435
     -1.02862     -0.69369     -6.53946         0.000037      0.000465      0.002103
     -7.05177      4.30386     -8.52240         0.000896     -0.001705      0.000449
     -4.64134      8.35173     -1.26830         0.001542      0.001009      0.000095
     -3.75332     -0.17850     -9.07204         0.000027     -0.002838      0.001253
     -7.10900      7.93369     -9.27669        -0.000041      0.000246      0.000515
 -----------------------------------------------------------------------------------
    total drift:                               -0.008136     -0.004677      0.004682
```

The levels, in eV, are:

```
on the mesh  k = 0.0000 0.5000 0.0000  highest filled 2.6781  lowest empty 5.4637
on the mesh  k = 0.0000 0.0000 0.0000  highest filled 2.6177  lowest empty 5.0434
```

The gap is 5.0434 − 2.6781 = 2.3653 eV.

Step 3:

```
point 1
DAV:  15    -0.361900205490E+03   -0.18754E-05   -0.15397E-06  2460   0.653E-03
   1 F= -.36190021E+03 E0= -.36190021E+03  d E =-.168565E-80
  in kB       2.99157    -0.69730     6.93874     0.89579     2.55974    31.36892
  largest force 360.3 meV/Å
point 2
DAV:  15    -0.361989797246E+03    0.14380E-05   -0.34675E-06  2910   0.985E-03
   1 F= -.36198980E+03 E0= -.36198980E+03  d E =-.247412E-56
  in kB      -0.29434    -0.84970    -0.08372     0.65729    -0.26587    25.50032
  largest force 51.1 meV/Å
point 3
DAV:  16    -0.361999116068E+03   -0.33255E-06   -0.51560E-06  2910   0.965E-03
   1 F= -.36199912E+03 E0= -.36199912E+03  d E =-.467092E-47
  in kB      -1.83440    -1.26118    -2.09888    -0.16881    -0.36144    24.14786
  largest force 117.9 meV/Å
point 4
DAV:  13    -0.362022560498E+03    0.10697E-06   -0.21925E-05  5055   0.252E-02
   1 F= -.36202256E+03 E0= -.36202256E+03  d E =-.349587E-49
  in kB      -1.94018    -1.69997    -1.87000    -0.22327    -0.36299    23.13624
  largest force 143.4 meV/Å
point 5
DAV:  12    -0.362041964776E+03    0.13440E-05   -0.12926E-05  4155   0.192E-02
   1 F= -.36204196E+03 E0= -.36204196E+03  d E =-.205367E-51
  in kB      -0.86294    -1.23933    -0.55767     0.09571    -0.06446    23.00539
  largest force 83.3 meV/Å
point 6
DAV:  13    -0.362055499746E+03   -0.22213E-05   -0.99107E-06  3675   0.206E-02
   1 F= -.36205550E+03 E0= -.36205550E+03  d E =-.571351E-52
  in kB      -0.85455    -1.18887    -0.14037    -0.21105     0.32790    22.80684
  largest force 76.2 meV/Å
point 7
DAV:  11    -0.362054691308E+03    0.57634E-06   -0.10334E-05  4290   0.195E-02
   1 F= -.36205469E+03 E0= -.36205469E+03  d E =-.224590E-54
  in kB       0.20937    -0.19839     0.16378    -0.33151     0.21759    23.25639
  largest force 246.4 meV/Å
point 8
DAV:  16    -0.362065067184E+03    0.50972E-06   -0.31879E-06  2490   0.785E-03
   1 F= -.36206507E+03 E0= -.36206507E+03  d E =-.216535E-64
  in kB      -1.38553    -0.88096    -0.76295    -0.03512    -0.24761    21.75539
  largest force 229.0 meV/Å
point 9
DAV:  13    -0.362061844268E+03   -0.41182E-07   -0.56965E-06  2835   0.172E-02
   1 F= -.36206184E+03 E0= -.36206184E+03  d E =-.478543E-54
  in kB      -1.75104    -1.94281    -1.94523    -0.03465    -0.20369    22.15876
  largest force 167.5 meV/Å
point 10
DAV:  13    -0.362073961243E+03    0.39845E-06   -0.46470E-06  3285   0.169E-02
   1 F= -.36207396E+03 E0= -.36207396E+03  d E =-.261245E-56
  in kB      -1.26424    -1.49697    -1.24589    -0.34999     0.33283    23.37508
  largest force 139.8 meV/Å
point 11
DAV:  13    -0.362107162290E+03    0.99376E-06   -0.33289E-06  2865   0.117E-02
   1 F= -.36210716E+03 E0= -.36210716E+03  d E =-.608321E-66
  in kB      -0.43104    -0.43909    -0.39435    -0.21059     0.02216    23.03352
  largest force 142.5 meV/Å
point 12
DAV:  12    -0.362135773641E+03    0.14426E-05   -0.19605E-06  2700   0.623E-03
   1 F= -.36213577E+03 E0= -.36213577E+03  d E =-.221415E-67
  in kB      -0.79294    -0.67419    -0.73439     0.14034    -0.28391    22.46582
  largest force 124.4 meV/Å
point 13
DAV:  11    -0.362145926971E+03    0.59672E-06   -0.18100E-06  2640   0.841E-03
   1 F= -.36214593E+03 E0= -.36214593E+03  d E =-.424093E-69
  in kB      -1.11450    -1.05972    -1.14299     0.46579    -0.44480    21.75098
  largest force 124.9 meV/Å
point 14
DAV:  12    -0.362138684265E+03    0.92202E-06   -0.30274E-06  2820   0.993E-03
   1 F= -.36213868E+03 E0= -.36213868E+03  d E =-.254966E-58
  in kB      -2.20857    -2.16545    -1.92237    -0.09361     0.26749    21.97349
  largest force 210.9 meV/Å
point 15
DAV:  11    -0.362154219460E+03   -0.19304E-06   -0.52918E-06  3090   0.116E-02
   1 F= -.36215422E+03 E0= -.36215422E+03  d E =-.172555E-62
  in kB      -1.10144    -1.08168    -1.19969     0.02656    -0.13799    22.06005
  largest force 34.7 meV/Å
point 16
DAV:  11    -0.362157531120E+03   -0.87560E-06   -0.84616E-06  3465   0.128E-02
   1 F= -.36215753E+03 E0= -.36215753E+03  d E =-.164726E-57
  in kB      -1.36258    -1.29058    -1.12992    -0.21196     0.13985    21.99426
  largest force 42.4 meV/Å
point 17
DAV:  10    -0.362158257757E+03   -0.32012E-06   -0.93291E-06  3705   0.151E-02
   1 F= -.36215826E+03 E0= -.36215826E+03  d E =-.439137E-57
  in kB      -1.07057    -1.10947    -1.06740    -0.15820     0.17944    21.65432
  largest force 38.3 meV/Å
point 18
DAV:  11    -0.362158363943E+03   -0.64902E-08   -0.45343E-06  3495   0.910E-03
   1 F= -.36215836E+03 E0= -.36215836E+03  d E =-.767638E-58
  in kB      -1.08247    -1.03919    -1.16191    -0.11419     0.06348    21.57804
  largest force 39.3 meV/Å
point 19
DAV:  11    -0.362158257800E+03    0.14516E-06   -0.19986E-06  2430   0.653E-03
   1 F= -.36215826E+03 E0= -.36215826E+03  d E =-.773389E-57
  in kB      -1.04587    -1.08521    -1.03282    -0.15330     0.17287    21.65272
  largest force 38.5 meV/Å
```

The last point's cell, positions and forces are:

```
  volume of cell :      995.93
      direct lattice vectors                 reciprocal lattice vectors
    -9.545464169 -0.053406064  0.000894621    -0.104766472  0.000561991 -0.016306822
     0.053322639 10.022063831  0.002813994    -0.000559608  0.099786748 -0.013972467
     1.612760861 -1.448799289-10.411439019    -0.000009153  0.000027019 -0.096053380

 POSITION                                       TOTAL-FORCE (eV/Angst)
 -----------------------------------------------------------------------------------
     -8.32073      2.77655     -0.21720         0.002363     -0.009598     -0.001191
     -1.39140      0.94338     -1.04678        -0.005434     -0.016999     -0.016029
     -1.20682      4.35691     -2.34727        -0.000280     -0.004812     -0.000976
     -6.94527      7.05413     -6.29311        -0.024671     -0.028283      0.008763
     -4.37874      5.52732     -3.64626         0.023389      0.007515     -0.012732
     -0.77190      5.02883     -6.06401         0.000813      0.004212     -0.003892
     -0.26699      2.19775     -8.70186        -0.004169      0.006372     -0.003737
     -7.65694      0.10098     -3.08101         0.002769     -0.000851      0.003613
     -1.14935      7.79524     -3.45034         0.003839     -0.001021     -0.001100
     -3.55358      6.56456     -7.92490        -0.001883      0.001703     -0.001437
     -4.87298      4.90308     -0.02496        -0.000888     -0.001413     -0.000078
     -4.44906      2.12232     -2.64196        -0.001025      0.014197     -0.007125
     -4.12029      9.26994     -5.15656         0.001078     -0.000364     -0.002061
     -3.97861      3.03362     -6.50612         0.003711     -0.000374      0.003141
     -7.33793      3.70673     -4.50981        -0.006080     -0.001082     -0.010102
     -7.12539      0.64482     -7.00060        -0.001909      0.005488      0.012610
     -0.00530      5.74275    -10.07230         0.005027      0.003079      0.001897
     -7.71948      6.46048     -1.79854        -0.005474      0.007902      0.004176
     -1.84083      7.73886    -10.08143        -0.001430     -0.006411     -0.006562
     -3.03615      2.85433     -0.56936        -0.005632      0.000989     -0.000703
     -2.91160      6.33207     -1.91605        -0.004067      0.001850     -0.001409
     -2.44120      0.24629     -3.34022        -0.001463     -0.000257      0.001693
     -2.61848      3.68032     -4.27247         0.001338      0.002696      0.000142
     -2.19908      7.41569     -5.83645        -0.000890      0.003488      0.006145
     -2.45779      0.74433     -7.14358         0.021786     -0.011453      0.012566
     -2.00359      4.29902     -8.28762        -0.004706     -0.002674      0.003516
     -5.36281      5.31558     -5.79269        -0.002169      0.001378      0.001456
     -5.41644      8.52643     -7.37626         0.017455      0.010236      0.003397
     -5.47850      2.33224     -8.62410        -0.000925     -0.000769      0.004564
     -4.98217      5.62037     -9.91842         0.000133     -0.006013      0.002531
     -6.49373      1.16763     -0.83438        -0.004388     -0.005621      0.010175
     -5.99856      4.39326     -2.32205        -0.010586     -0.008965      0.016102
     -5.72416      8.06004     -3.16275         0.002808      0.001441      0.000143
     -5.76885      1.46205     -4.83902        -0.000770      0.001771      0.001962
      0.22225      2.27737     -2.45757        -0.002261     -0.002536      0.002101
      0.39561      5.64098     -3.80357         0.007373     -0.000900     -0.002166
     -8.48428      8.83524     -5.36488         0.002264     -0.003668     -0.008126
      0.40843      2.45939     -6.05717         0.002163      0.001981      0.001323
     -8.14653      5.70162     -7.78388         0.002964     -0.007254      0.002889
      1.27675     -0.01047     -9.31152         0.005849      0.012049     -0.010602
     -0.09245      4.96467     -0.21727        -0.005776      0.001051      0.000678
      0.12658      8.73075     -1.33068         0.002841     -0.005888     -0.007520
     -1.07078      1.63362     -4.53020        -0.003083     -0.001014      0.004230
     -0.96079     -0.51197     -6.11571        -0.018835      0.014315     -0.003829
     -6.63907      4.30340     -8.72847         0.002430     -0.001223      0.001765
     -4.45745      8.36387     -1.41494        -0.001189      0.002950      0.010517
     -3.21633     -0.05634     -9.37912        -0.002705      0.000493     -0.005298
     -6.29778      7.98674     -9.75491         0.010298      0.022286     -0.015419
 -----------------------------------------------------------------------------------
    total drift:                               -0.012639     -0.018030     -0.011436
```

The levels, in eV, are:

```
on the mesh  k = 0.0000 0.0000 0.5000  highest filled 2.4609  lowest empty 5.1650
on the mesh  k = 0.0000 0.0000 0.0000  highest filled 2.4311  lowest empty 4.7514
```

The gap is 4.7514 − 2.4609 = 2.2905 eV.

Step 4:

```
point 1
DAV:  13    -0.361235296072E+03    0.76648E-06   -0.26311E-06  2520   0.107E-02
   1 F= -.36123530E+03 E0= -.36123530E+03  d E =-.824030E-79
  in kB       4.29908    -0.04179     9.00029     0.32715     1.86473    34.29829
  largest force 420.2 meV/Å
point 2
DAV:  14    -0.361364620069E+03   -0.43087E-06   -0.22821E-06  2400   0.790E-03
   1 F= -.36136462E+03 E0= -.36136462E+03  d E =-.243103E-65
  in kB       0.33388    -0.81680     0.80569     0.61854    -0.62521    27.29299
  largest force 51.4 meV/Å
point 3
DAV:  14    -0.361411991501E+03   -0.47775E-06   -0.39539E-06  2835   0.895E-03
   1 F= -.36141199E+03 E0= -.36141199E+03  d E =-.102147E-10
  in kB      -1.34046    -1.17876    -2.35933     0.68770    -1.13600    23.24056
  largest force 83.4 meV/Å
point 4
DAV:  14    -0.361447495959E+03   -0.16609E-06   -0.32202E-06  2475   0.766E-03
   1 F= -.36144750E+03 E0= -.36144750E+03  d E =-.761658E-11
  in kB      -2.46578    -1.46665    -3.82234     0.03531    -0.52300    21.21083
  largest force 110.0 meV/Å
point 5
DAV:  11    -0.361481720351E+03    0.25600E-06   -0.16509E-05  4995   0.185E-02
   1 F= -.36148172E+03 E0= -.36148172E+03  d E =-.225331E-79
  in kB      -2.01337    -1.27571    -2.66064    -0.10090    -0.22399    19.93280
  largest force 91.7 meV/Å
point 6
DAV:  14    -0.361515697782E+03    0.59474E-06   -0.17228E-06  2415   0.866E-03
   1 F= -.36151570E+03 E0= -.36151570E+03  d E =-.179025E-81
  in kB      -0.97286    -0.74964    -0.60205    -0.89341     0.51204    19.34343
  largest force 110.0 meV/Å
point 7
DAV:  12    -0.361531266095E+03    0.15398E-05   -0.22117E-05  5265   0.192E-02
   1 F= -.36153127E+03 E0= -.36153127E+03  d E =-.411371E-13
  in kB      -0.40008    -0.84204    -0.23200    -0.20653     0.02615    17.50849
  largest force 141.6 meV/Å
point 8
DAV:  12    -0.361536917332E+03    0.20962E-05   -0.53615E-06  3270   0.155E-02
   1 F= -.36153692E+03 E0= -.36153692E+03  d E =-.401268E-13
  in kB      -0.99487    -1.24760    -0.85142    -0.11116     0.14059    16.83891
  largest force 131.8 meV/Å
point 9
DAV:  14    -0.361530891273E+03   -0.71748E-07   -0.73722E-06  3375   0.108E-02
   1 F= -.36153089E+03 E0= -.36153089E+03  d E =-.984716E-11
  in kB      -1.07802    -0.85516    -0.22378    -0.41516    -0.21931    17.94104
  largest force 167.0 meV/Å
point 10
DAV:  12    -0.361557582312E+03    0.16901E-05   -0.92774E-06  3885   0.160E-02
   1 F= -.36155758E+03 E0= -.36155758E+03  d E =-.138205E-11
  in kB      -1.11037    -1.46105    -1.20828    -0.25117     0.13063    16.95257
  largest force 66.1 meV/Å
point 11
DAV:  12    -0.361561185043E+03   -0.13379E-05   -0.28051E-06  2925   0.932E-03
   1 F= -.36156119E+03 E0= -.36156119E+03  d E =-.313211E-11
  in kB      -1.05450    -1.17978    -0.77037    -0.33389     0.09439    17.04686
  largest force 47.1 meV/Å
point 12
DAV:  11    -0.361558214544E+03    0.74181E-06   -0.90191E-06  3720   0.165E-02
   1 F= -.36155821E+03 E0= -.36155821E+03  d E =-.145337E-78
  in kB      -1.30056    -1.05485    -1.97122    -0.08890    -0.14205    15.95026
  largest force 134.8 meV/Å
point 13
DAV:  12    -0.361563576869E+03   -0.56930E-06   -0.77350E-06  4035   0.266E-02
   1 F= -.36156358E+03 E0= -.36156358E+03  d E =-.180534E-82
  in kB      -1.00805    -1.01104    -0.82879    -0.25236     0.04906    16.92527
  largest force 51.3 meV/Å
point 14
DAV:  10    -0.361564028005E+03   -0.14558E-05   -0.94042E-06  3960   0.111E-02
   1 F= -.36156403E+03 E0= -.36156403E+03  d E =-.398223E-82
  in kB      -1.12798    -1.05195    -1.38579    -0.17164    -0.00854    16.65556
  largest force 83.5 meV/Å
point 15
DAV:  11    -0.361562609202E+03    0.17049E-05   -0.10725E-05  4725   0.158E-02
   1 F= -.36156261E+03 E0= -.36156261E+03  d E =-.121261E-10
  in kB      -1.19099    -1.17119    -1.44486    -0.26119     0.04800    16.32214
  largest force 75.1 meV/Å
point 16
DAV:  10    -0.361565522611E+03    0.11852E-05   -0.22369E-05  5055   0.246E-02
   1 F= -.36156552E+03 E0= -.36156552E+03  d E =-.119863E-81
  in kB      -1.06653    -1.04717    -1.04032    -0.26016     0.05607    16.73930
  largest force 23.3 meV/Å
point 17
DAV:   9    -0.361565841863E+03    0.16236E-05   -0.15531E-05  4695   0.237E-02
   1 F= -.36156584E+03 E0= -.36156584E+03  d E =-.772324E-82
  in kB      -1.01389    -0.99943    -0.92303    -0.27068     0.08995    16.68884
  largest force 54.0 meV/Å
point 18
DAV:  10    -0.361566526396E+03    0.15938E-05   -0.43323E-06  2655   0.127E-02
   1 F= -.36156653E+03 E0= -.36156653E+03  d E =-.210671E-81
  in kB      -1.03669    -1.08751    -1.04785    -0.18333     0.04005    16.49732
  largest force 33.4 meV/Å
```

The last point's cell, positions and forces are:

```
  volume of cell :     1022.16
      direct lattice vectors                 reciprocal lattice vectors
    -9.600531979 -0.157871187  0.002688827    -0.104183196  0.000990430 -0.021476672
     0.162920359 10.059681755 -0.326407734    -0.001632403  0.099090591 -0.010557796
     2.164607623 -1.088484483-10.550694861     0.000023951 -0.003065322 -0.094459333

 POSITION                                       TOTAL-FORCE (eV/Angst)
 -----------------------------------------------------------------------------------
     -8.43922      2.73475     -0.23324         0.008373     -0.000057      0.005581
     -1.12768      1.20067     -1.32643        -0.016075     -0.005791     -0.011901
     -0.84718      4.69034     -2.72823         0.002016      0.002673      0.006674
     -6.76818      7.05404     -6.68772         0.006146     -0.003037      0.001005
     -4.03250      5.72838     -3.92272         0.005511     -0.008507     -0.004363
     -0.54811      5.11953     -6.29605         0.000459      0.001064     -0.000842
      0.42748      2.90761     -9.05327        -0.005133     -0.000837     -0.004460
     -7.41206      0.25097     -3.15394        -0.002402      0.002326     -0.000432
     -0.67914      8.09029     -3.89878         0.001462     -0.002999     -0.003411
     -3.28418      6.55162     -8.11191        -0.004553      0.005432     -0.002089
     -3.22726      3.24787    -10.43326         0.004194      0.003214     -0.000987
     -4.17609      2.32905     -2.84154         0.007057      0.006083      0.002937
     -3.80638      9.34658     -5.56418         0.001691      0.005864     -0.002881
     -3.72532      3.07679     -6.60871        -0.000288     -0.004011     -0.001184
     -7.07078      3.76465     -4.69325        -0.009250      0.007258      0.001693
     -6.93956      0.66809     -7.12536        -0.001368      0.002126     -0.000343
      1.03613      6.47979    -10.67957        -0.008567     -0.000232     -0.002231
     -7.35476      6.65513     -2.17462         0.002628      0.001105     -0.001153
     -1.42138      7.61070    -10.14537        -0.004777      0.009065     -0.015346
     -3.01888      2.80069     -0.56269         0.003816      0.006014     -0.005385
     -2.45151      6.69685     -2.39828        -0.007662      0.007003      0.004614
     -2.20972      0.42506     -3.44895        -0.002036     -0.001281     -0.003637
     -2.34948      3.82993     -4.43098        -0.003055      0.002821      0.000910
     -1.88144      7.51351     -6.14397        -0.003639     -0.001034     -0.004954
     -2.38285      0.70991     -7.21223        -0.003586     -0.004415      0.006474
     -1.90975      4.21760     -8.36566         0.000951     -0.002815      0.001783
     -5.15689      5.39859     -6.01812        -0.001116      0.001159      0.001329
     -5.21214      8.52628     -7.72702         0.002787      0.000513      0.008334
     -5.34018      2.51982     -8.64988         0.001370      0.001867     -0.000271
     -4.71214      5.81211    -10.15857         0.002223     -0.000037      0.002643
     -6.36838      1.44396     -0.81458         0.000003      0.002977      0.001368
     -5.63095      4.60776     -2.52927        -0.001091     -0.001092      0.001167
     -5.42149      8.25415     -3.44045        -0.004148      0.000349     -0.002360
     -5.56675      1.51376     -4.93605         0.001456      0.000831      0.002259
      0.47661      2.47948     -2.66080         0.003936      0.000825      0.001258
      0.77446      5.84377     -4.12248        -0.000235     -0.000088      0.000011
     -8.23502      8.93643     -5.77063        -0.000857      0.000115     -0.000475
      0.66351      2.58426     -6.25710        -0.000928      0.001077      0.003467
      1.54117      5.82357     -8.08125         0.000161      0.003019      0.006915
      1.82298      0.34434     -9.62944        -0.000059     -0.002110     -0.000713
     -0.04658      5.03428     -0.50375         0.003753      0.000797     -0.004293
     -9.00932      8.86544     -1.76849        -0.001243     -0.002602      0.002606
     -0.82709      1.78291     -4.71037        -0.001527     -0.000894      0.000154
     -0.74088     -0.34067     -6.23566         0.001159     -0.000775      0.005862
     -6.29002      4.57320     -8.96508         0.000475     -0.001661     -0.000556
     -4.25932      8.27611     -1.60696         0.011617      0.000376      0.018325
     -2.22475      0.03349     -9.64915         0.010368     -0.031435     -0.004745
     -5.19240      8.53490    -10.30867        -0.000018     -0.000244     -0.008356
 -----------------------------------------------------------------------------------
    total drift:                               -0.021133     -0.054336     -0.033488
```

The levels, in eV, are:

```
on the mesh  k = 0.0000 0.0000 0.5000  highest filled 2.1893  lowest empty 4.8119
on the mesh  k = 0.0000 0.0000 0.0000  highest filled 2.1728  lowest empty 4.4238
```

The gap is 4.4238 − 2.1893 = 2.2345 eV.

The table follows the longest of each kind of bond that the unstrained crystal has, which are the contacts within 1.2 times an atom's nearest distance and under 1 Å longer than the sum of the covalent radii, or else under 1.1 times that sum, counting only a cation's distances to anions. Together, the steps are:

| strain (%) | stress (GPa) | energy (meV/atom) | volume (Å³/atom) | space group | gap on the mesh (eV) | longest Ag–Cl (Å) | longest Cu–Cl (Å) | longest Li–Cl (Å) | longest Na–Cl (Å) |
| --- | --- | --- | --- | --- | --- | --- | --- | --- | --- |
| 0.00 | -0.001 | 0.00 | 20.092 | P1 | 2.331 | 2.849 | 2.556 | 2.782 | 2.882 |
| 5.34 | 0.960 | 3.21 | 20.137 | P1 | 2.361 | 2.921 | 2.584 | 2.851 | 2.937 |
| 10.74 | 1.819 | 12.54 | 20.280 | P1 | 2.365 | 3.060 | 2.771 | 3.213 | 3.026 |
| 16.24 | 2.165 | 23.81 | 20.749 | P1 | 2.291 | 3.539 | 3.933 | 3.635 | 3.218 |
| 21.88 | 1.650 | 36.14 | 21.295 | P1 | 2.235 | 4.629 | 4.308 | 4.203 | 4.533 |

In the relaxed steps the other five stresses stay within 0.020 GPa of the unstrained cell's. The first step's rise in stress over its strain is 18.0 GPa, where the elastic tensor, calculated separately, gives 18.0 for a very small one. The work of a step is the mean of stress times volume at its two ends, times its logarithmic strain, summed over the components. Up to step 3 that comes to 26.0 meV per atom, against a rise in energy of 23.8.

The highest stress is 2.17 GPa, at step 3, so the peak lies at a strain between 10.7 and 21.9%. If the curve bends downwards, no step rises by more than the one before it, so the peak is at most 2 × 1.819 − 0.960 = 2.68 GPa. The strength is then 2.17 to 2.68 GPa. At step 4 the bond that has stretched most in proportion, which need not be the longest, is Cu–Cl, from 2.39 Å at rest to 4.31. By the last relaxed step a new bond has formed, Li–Cl, from 3.51 Å at rest to 2.39, so the structure is rearranging and not only stretching. A contact that was no bond at rest counts as a new one once it comes from beyond 1.25 to within 1.15 times its atom's nearest distance at rest, or from beyond 1.5 to within 1.2, if it is then under 1 Å longer than the sum of the covalent radii.

### All the loads

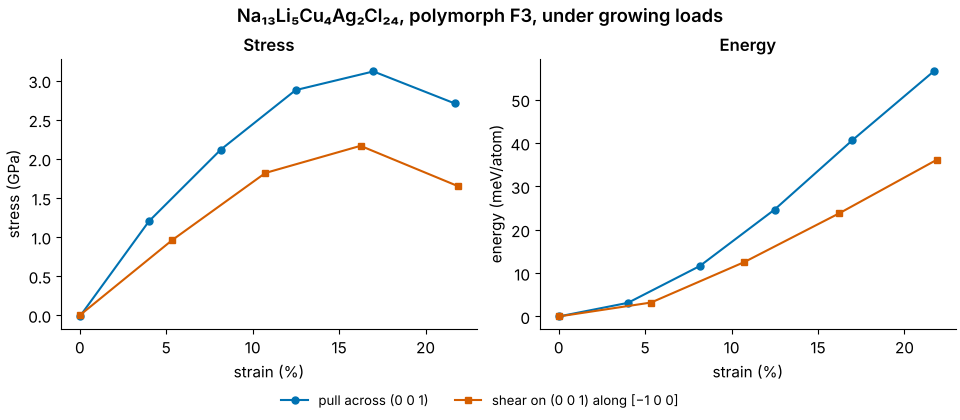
The stress (left) and the energy (right) of polymorph F3 along each load, with the other strains and the atoms relaxed at every step. A curve's peak, which lies near its highest point, is its ideal strength.

In the pull across (0 0 1), step 5 stopped short of the limits, with a force of 24 meV/Å. In the shear on (0 0 1) along [−1 0 0], step 3 stopped short of the limits, with a force of 39 meV/Å. In the shear on (0 0 1) along [−1 0 0], step 4 stopped short of the limits, with a force of 33 meV/Å. These strengths are for a perfect crystal at 0 K, with its symmetry kept, and along these loads alone. The weakest direction may be another, and vibrations and flaws would lower them all. Their ranges come from the steps' size alone, and leave out the k-mesh and the functional's error.
